# Simulated properties of Mg5Zn4O2F14, polymorph F3

The nominal charges in Mg5Zn4O2F14 are Mg +2, Zn +2, O -2 and F -1. A structure search gave the polymorphs and their orderings their names. “The learned potential” is the interatomic potential of that search. Our DFT code, like VASP, is a plane-wave DFT code. These logs supplement a report on the compound, whose other calculations supply the inputs that aren't derived here.

F3-1, one ordering of polymorph F3, as relaxed in r²SCAN+rVV10 with no U, in fractional coordinates:
P1; a 4.639, b 6.148, c 19.398, α 94.5, β 91.3, γ 90.0
Mg 0.235 0.761 0.104
Mg 0.213 0.202 0.870
Mg 0.747 0.040 0.222
Mg 0.724 0.981 0.987
Mg 0.700 0.922 0.752
Mg 0.235 0.260 0.104
Mg 0.214 0.701 0.869
Mg 0.747 0.539 0.221
Mg 0.724 0.481 0.987
Mg 0.700 0.423 0.752
Zn 0.252 0.814 0.342
Zn 0.193 0.871 0.507
Zn 0.743 0.138 0.615
Zn 0.688 0.095 0.443
Zn 0.252 0.326 0.342
Zn 0.193 0.350 0.508
Zn 0.703 0.599 0.462
Zn 0.183 0.643 0.633
O 0.938 0.115 0.526
O 0.463 0.835 0.433
O 0.995 0.617 0.534
O 0.462 0.349 0.433
F 0.461 0.879 0.588
F 0.010 0.079 0.379
F 0.956 0.799 0.265
F 0.927 0.742 0.032
F 0.520 0.220 0.942
F 0.909 0.184 0.798
F 0.472 0.059 0.300
F 0.038 0.022 0.149
F 0.017 0.962 0.915
F 0.956 0.903 0.671
F 0.461 0.383 0.588
F 0.538 0.780 0.177
F 0.431 0.999 0.059
F 0.520 0.160 0.705
F 0.520 0.720 0.941
F 0.989 0.580 0.382
F 0.956 0.301 0.265
F 0.928 0.242 0.032
F 0.411 0.942 0.825
F 0.912 0.683 0.795
F 0.463 0.558 0.296
F 0.038 0.521 0.149
F 0.017 0.464 0.915
F 0.956 0.401 0.671
F 0.478 0.662 0.710
F 0.538 0.278 0.177
F 0.432 0.499 0.059
F 0.411 0.439 0.825
Mg has 6 F at 1.96–2.01 Å; Zn has 4 or 6 O/F at 1.90–2.19 Å.
By those neighbours, the Mg polyhedra share corners and edges with one another and form sheets; the Zn polyhedra share corners and edges with one another and form sheets. All the bonds between cations and anions together form a three-dimensional network.

A calculation below may use another cell or other axes, or relax the structure again.

## Charges and bonding of Mg5Zn4O2F14 in polymorph F3

Values are for ordering F3-1 (P1) alone. It stands for 98% of this polymorph's weight at 300 K, which includes any orderings that have no DFT of their own.

Bader's analysis divides space at the surfaces across which the electron density has no gradient, so that each nucleus has a basin. The basins were found in the density of all electrons, rebuilt from the projector-augmented waves, with the weights of Yu and Trinkle in critic2. The smooth valence density was then added up in them, since a grid can't resolve the cusps at the nuclei.

The cell has 50 atoms, and these vectors in Å, which fix the axes x, y and z and all fractional coordinates: a₁ = (4.6388, -0.0002, 0.0011); a₂ = (0.0002, 6.1480, -0.0005); a₃ = (0.4280, 1.5388, 19.3322). The density is that of r²SCAN+rVV10 in VASP at 600 eV, on a 4×3×1 mesh of k-points, and is tabulated on a grid of 80×108×324 points.

```
       N       E                     dE             d eps       ncg     rms          rms(c)
DAV:   1    -0.369759709702E+03   -0.36976E+03   -0.72890E+00  4704   0.637E+01    0.188E+00
DAV:   2    -0.369695049963E+03    0.64660E-01   -0.16425E+00  5096   0.373E+01    0.104E+00
DAV:   3    -0.369702209257E+03   -0.71593E-02   -0.25034E-01  5448   0.346E+00    0.710E-01
DAV:   4    -0.369699900947E+03    0.23083E-02   -0.41955E-02  3976   0.454E+00    0.313E-01
DAV:   5    -0.369697355792E+03    0.25452E-02   -0.13069E-02  4792   0.415E+00    0.125E-01
DAV:   6    -0.369697408998E+03   -0.53206E-04   -0.39932E-03  5792   0.687E-01    0.707E-02
DAV:   7    -0.369697374611E+03    0.34388E-04   -0.90222E-04  5800   0.393E-01    0.429E-02
DAV:   8    -0.369697270850E+03    0.10376E-03   -0.23931E-04  4832   0.203E-01    0.160E-02
DAV:   9    -0.369697225100E+03    0.45750E-04   -0.11968E-05  2296   0.289E-01    0.518E-03
DAV:  10    -0.369697186873E+03    0.38227E-04   -0.11212E-05  2448   0.132E-01    0.544E-03
DAV:  11    -0.369697191758E+03   -0.48849E-05   -0.20485E-05  2056   0.990E-02
   1 F= -.36969719E+03 E0= -.36969719E+03  d E =-.310174E-16
```

This is critic2's table, with the atoms in order of atomic number. Volumes are in bohr³, each of 0.14818 Å³. The last column has the valence electrons in each basin, and the columns cp, ncp and mult, which label the sites, aren't used. Nor are Pop and Lap, the sums of the whole density and its Laplacian, which the cusps spoil.

```
* Integrated atomic properties
# Integrable properties 1 to 4
# Id   cp   ncp   Name  Z   mult     Volume            Pop             Lap          electrons
  1    1    1      O    8   --   8.38358438E+01  9.23092163E+00 -4.51098621E-02  7.23435208E+00
  2    2    2      O    8   --   8.16218439E+01  9.23845881E+00  1.54520703E-01  7.23270318E+00
  3    3    3      O    8   --   8.59150436E+01  9.22865327E+00 -4.50832364E-03  7.23058474E+00
  4    4    4      O    8   --   8.15769696E+01  9.23099404E+00 -1.54101617E-02  7.23235224E+00
  5    5    5      F    9   --   8.72081518E+01  9.77687582E+00  1.10261673E-02  7.77382493E+00
  6    6    6      F    9   --   7.98172423E+01  9.75956127E+00 -5.89282747E-03  7.77743118E+00
  7    7    7      F    9   --   8.88543341E+01  9.80620510E+00 -2.97477342E-01  7.82298734E+00
  8    8    8      F    9   --   9.35255382E+01  9.87550740E+00 -7.28701124E-03  7.86014297E+00
  9    9    9      F    9   --   9.35096212E+01  9.87843428E+00  1.79446396E-02  7.86007541E+00
  10   10   10     F    9   --   9.67139452E+01  9.86628730E+00  5.13673933E-02  7.86046228E+00
  11   11   11     F    9   --   8.84958548E+01  9.81132609E+00  7.34123856E-02  7.80132311E+00
  12   12   12     F    9   --   9.34919760E+01  9.88193059E+00  1.87579623E-02  7.86047482E+00
  13   13   13     F    9   --   9.39979669E+01  9.86602911E+00  5.88933543E-02  7.86110482E+00
  14   14   14     F    9   --   9.26063667E+01  9.75376655E+00  5.04059814E-03  7.79459385E+00
  15   15   15     F    9   --   8.72771851E+01  9.74570483E+00 -3.08167038E-02  7.77430039E+00
  16   16   16     F    9   --   9.43388912E+01  9.88055598E+00  1.75205415E-01  7.85947177E+00
  17   17   17     F    9   --   9.38675447E+01  9.89487902E+00  6.20935113E-03  7.86075446E+00
  18   18   18     F    9   --   9.21465326E+01  9.80832262E+00 -1.18951934E-02  7.81759983E+00
  19   19   19     F    9   --   9.36095754E+01  9.88207862E+00  5.93880546E-02  7.86025541E+00
  20   20   20     F    9   --   8.38644661E+01  9.79587986E+00 -4.36706067E-03  7.78403553E+00
  21   21   21     F    9   --   8.88312889E+01  9.80108353E+00 -2.20351852E-01  7.82289118E+00
  22   22   22     F    9   --   9.36442629E+01  9.87725084E+00  2.22869675E-02  7.86036594E+00
  23   23   23     F    9   --   9.43448763E+01  9.90109728E+00  3.37627235E-02  7.85980519E+00
  24   24   24     F    9   --   9.53530583E+01  9.88689609E+00 -5.24832773E-02  7.85968251E+00
  25   25   25     F    9   --   8.77600445E+01  9.82475305E+00  7.21590870E-02  7.79172764E+00
  26   26   26     F    9   --   9.31583169E+01  9.91750445E+00  3.22248257E-02  7.85988873E+00
  27   27   27     F    9   --   9.40148277E+01  9.86658679E+00  7.57155038E-02  7.86109422E+00
  28   28   28     F    9   --   9.26612375E+01  9.76064668E+00  1.63752904E-02  7.79489037E+00
  29   29   29     F    9   --   9.05887575E+01  9.83339968E+00  3.50312811E-03  7.82065274E+00
  30   30   30     F    9   --   9.43512698E+01  9.89287070E+00  8.14623114E-02  7.85947297E+00
  31   31   31     F    9   --   9.39824581E+01  9.88340083E+00  4.41254081E-02  7.86108449E+00
  32   32   32     F    9   --   9.43773376E+01  9.88668780E+00  6.73675909E-03  7.85989431E+00
  33   33   33     Mg   12  --   3.10907935E+01  1.02681906E+01 -5.79114751E-02  2.78934914E-01
  34   34   34     Mg   12  --   3.10149223E+01  1.02856174E+01 -4.70420969E-02  2.79724789E-01
  35   35   35     Mg   12  --   3.12081241E+01  1.02794150E+01 -6.81735611E-02  2.78557538E-01
  36   36   36     Mg   12  --   3.11100148E+01  1.02998811E+01 -7.85820125E-02  2.79175610E-01
  37   37   37     Mg   12  --   3.11563408E+01  1.01596976E+01  3.00613357E-02  2.80894437E-01
  38   38   38     Mg   12  --   3.10920775E+01  1.02936912E+01 -8.97956547E-02  2.78921637E-01
  39   39   39     Mg   12  --   3.11359297E+01  1.01496746E+01 -4.17752520E-02  2.78327846E-01
  40   40   40     Mg   12  --   3.10800107E+01  1.01395123E+01 -8.26569130E-03  2.79527464E-01
  41   41   41     Mg   12  --   3.11138282E+01  1.03318101E+01 -8.95819422E-02  2.79156162E-01
  42   42   42     Mg   12  --   3.11418915E+01  1.02061426E+01 -2.38071681E-02  2.80665959E-01
  43   43   43     Zn   30  --   5.81452290E+01  3.40390844E+01  1.04598848E-01  1.05238848E+01
  44   44   44     Zn   30  --   6.72846791E+01  2.76008419E+01 -5.76949737E-02  1.07256492E+01
  45   45   45     Zn   30  --   6.12525601E+01  2.79726220E+01 -4.14584524E-04  1.05259604E+01
  46   46   46     Zn   30  --   6.74358916E+01  2.79221651E+01  3.99547530E-03  1.07053364E+01
  47   47   47     Zn   30  --   5.81734830E+01  3.15380063E+01  1.45026422E-02  1.05238896E+01
  48   48   48     Zn   30  --   6.71856109E+01  2.74929963E+01  7.86091930E-02  1.07249347E+01
  49   49   49     Zn   30  --   6.97537960E+01  2.77025775E+01  3.00903507E-02  1.06953976E+01
  50   50   50     Zn   30  --   6.09370945E+01  2.75485165E+01 -2.33318457E-02  1.05107783E+01
------------------------------------------------------------------------------------------------
  Sum                            3.72065491E+03  6.46774992E+02 -1.62394403E-13  3.35999998E+02
```

critic2 took 12.1 s, reading the grids included, with 16 threads (AMD EPYC).

The basins hold 336.000 of the cell's 336 valence electrons, and fill 551.34 of its 551.34 Å³. An atom's charge is the valence count that the calculation gives it, less the electrons N in its basin. Its radius is that of a sphere of the basin's volume.

| Site | Atoms | Fractional position | Valence | N | Charge (e) | Volume (Å³) | Radius (Å) |
| --- | --- | --- | --- | --- | --- | --- | --- |
| Mg1 | 1 | 0.765 0.239 0.104 | 2 | 0.279 | +1.721 | 4.61 | 1.03 |
| Mg2 | 1 | 0.787 0.798 0.870 | 2 | 0.280 | +1.720 | 4.60 | 1.03 |
| Mg3 | 1 | 0.253 0.960 0.222 | 2 | 0.279 | +1.721 | 4.62 | 1.03 |
| Mg4 | 1 | 0.276 0.019 0.987 | 2 | 0.279 | +1.721 | 4.61 | 1.03 |
| Mg5 | 1 | 0.300 0.078 0.752 | 2 | 0.281 | +1.719 | 4.62 | 1.03 |
| Mg6 | 1 | 0.765 0.740 0.104 | 2 | 0.279 | +1.721 | 4.61 | 1.03 |
| Mg7 | 1 | 0.786 0.299 0.869 | 2 | 0.278 | +1.722 | 4.61 | 1.03 |
| Mg8 | 1 | 0.253 0.461 0.221 | 2 | 0.280 | +1.720 | 4.61 | 1.03 |
| Mg9 | 1 | 0.276 0.519 0.987 | 2 | 0.279 | +1.721 | 4.61 | 1.03 |
| Mg10 | 1 | 0.300 0.577 0.752 | 2 | 0.281 | +1.719 | 4.61 | 1.03 |
| Zn1 | 1 | 0.748 0.186 0.342 | 12 | 10.524 | +1.476 | 8.62 | 1.27 |
| Zn2 | 1 | 0.807 0.129 0.507 | 12 | 10.726 | +1.274 | 9.97 | 1.34 |
| Zn3 | 1 | 0.257 0.862 0.615 | 12 | 10.526 | +1.474 | 9.08 | 1.29 |
| Zn4 | 1 | 0.312 0.905 0.443 | 12 | 10.705 | +1.295 | 9.99 | 1.34 |
| Zn5 | 1 | 0.748 0.674 0.342 | 12 | 10.524 | +1.476 | 8.62 | 1.27 |
| Zn6 | 1 | 0.807 0.650 0.508 | 12 | 10.725 | +1.275 | 9.96 | 1.33 |
| Zn7 | 1 | 0.297 0.401 0.462 | 12 | 10.695 | +1.305 | 10.34 | 1.35 |
| Zn8 | 1 | 0.817 0.357 0.633 | 12 | 10.511 | +1.489 | 9.03 | 1.29 |
| O1 | 1 | 0.062 0.885 0.526 | 6 | 7.234 | -1.234 | 12.42 | 1.44 |
| O2 | 1 | 0.537 0.165 0.433 | 6 | 7.233 | -1.233 | 12.10 | 1.42 |
| O3 | 1 | 0.005 0.383 0.534 | 6 | 7.231 | -1.231 | 12.73 | 1.45 |
| O4 | 1 | 0.538 0.651 0.433 | 6 | 7.232 | -1.232 | 12.09 | 1.42 |
| F1 | 1 | 0.539 0.121 0.588 | 7 | 7.774 | -0.774 | 12.92 | 1.46 |
| F2 | 1 | 0.990 0.921 0.379 | 7 | 7.777 | -0.777 | 11.83 | 1.41 |
| F3 | 1 | 0.044 0.201 0.265 | 7 | 7.823 | -0.823 | 13.17 | 1.46 |
| F4 | 1 | 0.073 0.258 0.032 | 7 | 7.860 | -0.860 | 13.86 | 1.49 |
| F5 | 1 | 0.480 0.780 0.942 | 7 | 7.860 | -0.860 | 13.86 | 1.49 |
| F6 | 1 | 0.091 0.816 0.798 | 7 | 7.861 | -0.861 | 14.33 | 1.51 |
| F7 | 1 | 0.528 0.941 0.300 | 7 | 7.801 | -0.801 | 13.11 | 1.46 |
| F8 | 1 | 0.962 0.978 0.149 | 7 | 7.861 | -0.861 | 13.85 | 1.49 |
| F9 | 1 | 0.983 0.038 0.915 | 7 | 7.861 | -0.861 | 13.93 | 1.49 |
| F10 | 1 | 0.044 0.097 0.671 | 7 | 7.795 | -0.795 | 13.72 | 1.49 |
| F11 | 1 | 0.539 0.617 0.588 | 7 | 7.774 | -0.774 | 12.93 | 1.46 |
| F12 | 1 | 0.462 0.220 0.177 | 7 | 7.859 | -0.859 | 13.98 | 1.49 |
| F13 | 1 | 0.569 0.001 0.059 | 7 | 7.861 | -0.861 | 13.91 | 1.49 |
| F14 | 1 | 0.480 0.840 0.705 | 7 | 7.818 | -0.818 | 13.65 | 1.48 |
| F15 | 1 | 0.480 0.280 0.941 | 7 | 7.860 | -0.860 | 13.87 | 1.49 |
| F16 | 1 | 0.011 0.420 0.382 | 7 | 7.784 | -0.784 | 12.43 | 1.44 |
| F17 | 1 | 0.044 0.699 0.265 | 7 | 7.823 | -0.823 | 13.16 | 1.46 |
| F18 | 1 | 0.072 0.758 0.032 | 7 | 7.860 | -0.860 | 13.88 | 1.49 |
| F19 | 1 | 0.589 0.058 0.825 | 7 | 7.860 | -0.860 | 13.98 | 1.49 |
| F20 | 1 | 0.088 0.317 0.795 | 7 | 7.860 | -0.860 | 14.13 | 1.50 |
| F21 | 1 | 0.537 0.442 0.296 | 7 | 7.792 | -0.792 | 13.00 | 1.46 |
| F22 | 1 | 0.962 0.479 0.149 | 7 | 7.860 | -0.860 | 13.80 | 1.49 |
| F23 | 1 | 0.983 0.536 0.915 | 7 | 7.861 | -0.861 | 13.93 | 1.49 |
| F24 | 1 | 0.044 0.599 0.671 | 7 | 7.795 | -0.795 | 13.73 | 1.49 |
| F25 | 1 | 0.522 0.338 0.710 | 7 | 7.821 | -0.821 | 13.42 | 1.47 |
| F26 | 1 | 0.462 0.722 0.177 | 7 | 7.859 | -0.859 | 13.98 | 1.49 |
| F27 | 1 | 0.568 0.501 0.059 | 7 | 7.861 | -0.861 | 13.93 | 1.49 |
| F28 | 1 | 0.589 0.561 0.825 | 7 | 7.860 | -0.860 | 13.99 | 1.49 |

For an error bar the charges were found again in r²SCAN with lighter settings: 500 eV, a 3×2×1 mesh, a grid of 64×90×270 points and no rVV10.

```
* Integrated atomic properties
# Integrable properties 1 to 4
# Id   cp   ncp   Name  Z   mult     Volume            Pop             Lap          electrons
  1    1    1      O    8   --   8.38106951E+01  9.27328910E+00 -2.46387399E-02  7.23530325E+00
  2    2    2      O    8   --   8.16280324E+01  9.24803034E+00 -2.45121120E-02  7.23385082E+00
  3    3    3      O    8   --   8.59499423E+01  9.19866623E+00 -1.77477355E-01  7.23201438E+00
  4    4    4      O    8   --   8.16032859E+01  9.20520773E+00  1.10784608E-02  7.23368053E+00
  5    5    5      F    9   --   8.71927104E+01  9.74336685E+00 -6.30935776E-02  7.77488347E+00
  6    6    6      F    9   --   7.97687332E+01  9.73346429E+00  4.48351429E-02  7.77800782E+00
  7    7    7      F    9   --   8.88202348E+01  9.82642681E+00  5.97191993E-02  7.82323399E+00
  8    8    8      F    9   --   9.34902945E+01  9.87066622E+00  1.54805121E-02  7.85999971E+00
  9    9    9      F    9   --   9.34380629E+01  9.88234206E+00  3.74956964E-02  7.85973551E+00
  10   10   10     F    9   --   9.65393955E+01  9.83678070E+00 -1.29020561E-02  7.85969421E+00
  11   11   11     F    9   --   8.83933793E+01  9.85141167E+00 -2.57494121E-02  7.80161403E+00
  12   12   12     F    9   --   9.33732232E+01  9.85063908E+00 -3.19154968E-03  7.85994756E+00
  13   13   13     F    9   --   9.38996339E+01  9.92343387E+00 -6.07882883E-02  7.86067748E+00
  14   14   14     F    9   --   9.25390427E+01  9.88820285E+00  7.14394357E-02  7.79526363E+00
  15   15   15     F    9   --   8.72582825E+01  9.69920810E+00 -6.76055539E-03  7.77531481E+00
  16   16   16     F    9   --   9.42017319E+01  9.87612079E+00  3.63880247E-03  7.85888929E+00
  17   17   17     F    9   --   9.38208094E+01  9.89730386E+00  6.69129943E-03  7.86058302E+00
  18   18   18     F    9   --   9.21893150E+01  9.79083591E+00 -7.62372306E-02  7.81815730E+00
  19   19   19     F    9   --   9.35420910E+01  9.90101678E+00  1.50390716E-02  7.85996131E+00
  20   20   20     F    9   --   8.37997173E+01  9.79880568E+00 -9.91360647E-02  7.78465129E+00
  21   21   21     F    9   --   8.88048579E+01  9.82424690E+00  1.56991157E-02  7.82318559E+00
  22   22   22     F    9   --   9.36075881E+01  9.83409936E+00 -2.18029254E-03  7.86022765E+00
  23   23   23     F    9   --   9.42205844E+01  9.85377649E+00 -1.09652421E-01  7.85926421E+00
  24   24   24     F    9   --   9.51805517E+01  9.80495673E+00 -2.33169571E-01  7.85888592E+00
  25   25   25     F    9   --   8.76539257E+01  9.76633446E+00 -7.60688777E-02  7.79206678E+00
  26   26   26     F    9   --   9.30389750E+01  9.87637069E+00 -6.54351144E-02  7.85937127E+00
  27   27   27     F    9   --   9.39157430E+01  1.00566587E+01 -1.50809811E-01  7.86064355E+00
  28   28   28     F    9   --   9.25842640E+01  9.97267317E+00  8.04949452E-02  7.79551484E+00
  29   29   29     F    9   --   9.04890950E+01  9.76486157E+00  1.60301083E-01  7.82056092E+00
  30   30   30     F    9   --   9.41981550E+01  9.89459070E+00 -2.63386427E-02  7.85879856E+00
  31   31   31     F    9   --   9.39236121E+01  9.92879035E+00  3.55619952E-03  7.86082531E+00
  32   32   32     F    9   --   9.42588107E+01  9.81906937E+00 -3.92105351E-02  7.85938216E+00
  33   33   33     Mg   12  --   3.12734291E+01  1.02499897E+01  1.21162362E-02  2.79839071E-01
  34   34   34     Mg   12  --   3.11948988E+01  1.01276227E+01  7.64242607E-02  2.80628757E-01
  35   35   35     Mg   12  --   3.14032484E+01  1.02413784E+01  4.00063557E-04  2.79473952E-01
  36   36   36     Mg   12  --   3.12964296E+01  1.00205981E+01  4.03633706E-02  2.80122670E-01
  37   37   37     Mg   12  --   3.13690350E+01  1.06869500E+01  2.11190266E-01  2.81916884E-01
  38   38   38     Mg   12  --   3.12758869E+01  1.03032531E+01  2.13715092E-02  2.79832024E-01
  39   39   39     Mg   12  --   3.13269734E+01  1.00754519E+01  7.11134502E-02  2.79277369E-01
  40   40   40     Mg   12  --   3.12638722E+01  1.00782956E+01  5.90488102E-02  2.80369834E-01
  41   41   41     Mg   12  --   3.13009676E+01  1.00006804E+01  2.35344695E-02  2.80105834E-01
  42   42   42     Mg   12  --   3.13495461E+01  1.06959353E+01 -1.12266182E-01  2.81676063E-01
  43   43   43     Zn   30  --   5.82730977E+01  2.74779061E+01  1.91802163E-02  1.05217908E+01
  44   44   44     Zn   30  --   6.72750933E+01  2.75300516E+01  3.70806675E-02  1.07246472E+01
  45   45   45     Zn   30  --   6.13719045E+01  2.71545805E+01  5.08294297E-02  1.05234755E+01
  46   46   46     Zn   30  --   6.73337143E+01  2.74031047E+01  2.07729576E-02  1.07042624E+01
  47   47   47     Zn   30  --   5.82960826E+01  2.73262893E+01  5.18968296E-03  1.05217352E+01
  48   48   48     Zn   30  --   6.71866264E+01  2.74595365E+01 -9.94140358E-03  1.07240089E+01
  49   49   49     Zn   30  --   6.96338946E+01  2.92631115E+01  6.74720874E-02  1.06936920E+01
  50   50   50     Zn   30  --   6.10954301E+01  2.94411051E+01  1.58003350E-01  1.05089512E+01
------------------------------------------------------------------------------------------------
  Sum                            3.72065491E+03  6.38227488E+02 -2.33818520E-12  3.35999996E+02
```

critic2 took 5.2 s, reading the grids included, with 16 threads (Intel(R) Xeon(R) Processor).

Then they were found with those settings in the hybrid HSE06.

```
       N       E                     dE             d eps       ncg     rms          rms(c)
DAV:   1    -0.296728809831E+03   -0.29673E+03   -0.22946E+00  2684   0.677E+01    0.838E-01
DAV:   2    -0.296834066212E+03   -0.10526E+00   -0.10215E+00  2288   0.647E+00    0.844E-01
DAV:   3    -0.296834043743E+03    0.22469E-04   -0.41792E-02  2260   0.369E+00    0.609E-01
DAV:   4    -0.296832640050E+03    0.14037E-02   -0.11856E-02  1580   0.211E+00    0.404E-01
DAV:   5    -0.296832418034E+03    0.22202E-03   -0.31024E-03  1056   0.771E-01    0.285E-01
DAV:   6    -0.296832374343E+03    0.43691E-04   -0.20016E-03   960   0.332E-01    0.211E-01
DAV:   7    -0.296832286227E+03    0.88116E-04   -0.62173E-04   800   0.235E-01    0.154E-01
DAV:   8    -0.296832234117E+03    0.52110E-04   -0.34525E-04   776   0.249E-01    0.119E-01
DAV:   9    -0.296832221625E+03    0.12492E-04   -0.48729E-04   764   0.159E-01    0.860E-02
DAV:  10    -0.296832208621E+03    0.13004E-04   -0.21216E-04   740   0.280E-01    0.675E-02
DAV:  11    -0.296832215504E+03   -0.68823E-05   -0.31205E-04   740   0.107E-01    0.516E-02
DAV:  12    -0.296832218633E+03   -0.31292E-05   -0.15696E-04   740   0.150E-01    0.397E-02
DAV:  13    -0.296832213797E+03    0.48355E-05   -0.71769E-05   740   0.144E-01    0.300E-02
DAV:  14    -0.296832212976E+03    0.82160E-06   -0.87540E-05   740   0.812E-02
   1 F= -.29683221E+03 E0= -.29683221E+03  d E =-.438303E-18
```

```
* Integrated atomic properties
# Integrable properties 1 to 4
# Id   cp   ncp   Name  Z   mult     Volume            Pop             Lap          electrons
  1    1    1      O    8   --   8.45249270E+01  9.28686263E+00 -2.39991296E-02  7.24904878E+00
  2    2    2      O    8   --   8.23149867E+01  9.26171375E+00 -2.50377230E-02  7.24769499E+00
  3    3    3      O    8   --   8.66545468E+01  9.21371850E+00 -1.66250146E-01  7.24715569E+00
  4    4    4      O    8   --   8.22889139E+01  9.21890583E+00  1.01606061E-02  7.24750531E+00
  5    5    5      F    9   --   8.77222469E+01  9.75375925E+00 -6.73958134E-02  7.78551067E+00
  6    6    6      F    9   --   8.02284283E+01  9.74248862E+00  4.84612818E-02  7.78730949E+00
  7    7    7      F    9   --   8.89151705E+01  9.82875583E+00  5.77111777E-02  7.82578602E+00
  8    8    8      F    9   --   9.34460293E+01  9.86911197E+00  1.68311397E-02  7.85828722E+00
  9    9    9      F    9   --   9.33925838E+01  9.88078561E+00  3.76621448E-02  7.85802674E+00
  10   10   10     F    9   --   9.64792259E+01  9.83543618E+00 -1.10802850E-02  7.85821746E+00
  11   11   11     F    9   --   8.87217574E+01  9.85738457E+00 -1.79963516E-02  7.80789352E+00
  12   12   12     F    9   --   9.33241603E+01  9.84911990E+00 -6.32115793E-03  7.85834866E+00
  13   13   13     F    9   --   9.38546528E+01  9.92188399E+00 -5.96759397E-02  7.85899065E+00
  14   14   14     F    9   --   9.28358158E+01  9.89418885E+00  7.57206204E-02  7.80139626E+00
  15   15   15     F    9   --   8.77866401E+01  9.70958275E+00 -1.69287803E-02  7.78590199E+00
  16   16   16     F    9   --   9.41699624E+01  9.87485469E+00  7.86466492E-03  7.85760473E+00
  17   17   17     F    9   --   9.37733682E+01  9.89572506E+00  2.17582828E-03  7.85885710E+00
  18   18   18     F    9   --   9.23224103E+01  9.79349829E+00 -7.79580742E-02  7.82082695E+00
  19   19   19     F    9   --   9.34979037E+01  9.89947054E+00  1.28891669E-02  7.85827184E+00
  20   20   20     F    9   --   8.43152248E+01  9.80881847E+00 -1.18955934E-01  7.79500919E+00
  21   21   21     F    9   --   8.88981387E+01  9.82657156E+00  9.04849112E-03  7.82573117E+00
  22   22   22     F    9   --   9.35650975E+01  9.83257316E+00 -2.68233305E-03  7.85853137E+00
  23   23   23     F    9   --   9.41608522E+01  9.85217066E+00 -1.16354048E-01  7.85751536E+00
  24   24   24     F    9   --   9.51571569E+01  9.80363781E+00 -2.45462496E-01  7.85743643E+00
  25   25   25     F    9   --   8.79171252E+01  9.77145815E+00 -7.03684854E-02  7.79744345E+00
  26   26   26     F    9   --   9.29884260E+01  9.87477124E+00 -6.21705210E-02  7.85770192E+00
  27   27   27     F    9   --   9.38692773E+01  1.00550584E+01 -1.46669998E-01  7.85895642E+00
  28   28   28     F    9   --   9.28842609E+01  9.97864538E+00  9.06340932E-02  7.80166784E+00
  29   29   29     F    9   --   9.05845227E+01  9.76747278E+00  1.43314954E-01  7.82316073E+00
  30   30   30     F    9   --   9.41686639E+01  9.89332769E+00 -2.19857780E-02  7.85752344E+00
  31   31   31     F    9   --   9.38790141E+01  9.92723786E+00 -6.86944053E-04  7.85914294E+00
  32   32   32     F    9   --   9.41983391E+01  9.81746445E+00 -4.54417370E-02  7.85762346E+00
  33   33   33     Mg   12  --   3.13507725E+01  1.02532452E+01  1.22973578E-02  2.82557922E-01
  34   34   34     Mg   12  --   3.12709373E+01  1.01308998E+01  7.63774007E-02  2.83365394E-01
  35   35   35     Mg   12  --   3.14764655E+01  1.02446125E+01  1.68068914E-03  2.82271831E-01
  36   36   36     Mg   12  --   3.13743650E+01  1.00238431E+01  4.02575383E-02  2.82820446E-01
  37   37   37     Mg   12  --   3.14388984E+01  1.06902232E+01  2.11694653E-01  2.84707586E-01
  38   38   38     Mg   12  --   3.13532118E+01  1.03065093E+01  2.25798131E-02  2.82551631E-01
  39   39   39     Mg   12  --   3.14044753E+01  1.00786851E+01  7.19376432E-02  2.81972984E-01
  40   40   40     Mg   12  --   3.13371754E+01  1.00815532E+01  5.83296207E-02  2.83188725E-01
  41   41   41     Mg   12  --   3.13789043E+01  1.00039238E+01  2.32536565E-02  2.82801879E-01
  42   42   42     Mg   12  --   3.14196577E+01  1.06992147E+01 -1.05755156E-01  2.84472673E-01
  43   43   43     Zn   30  --   5.75599759E+01  2.74611666E+01  2.67965891E-02  1.05054909E+01
  44   44   44     Zn   30  --   6.64779164E+01  2.75139717E+01  3.99816380E-02  1.07091070E+01
  45   45   45     Zn   30  --   6.05255084E+01  2.71358267E+01  6.15799287E-02  1.05051001E+01
  46   46   46     Zn   30  --   6.65406091E+01  2.73885227E+01  7.79986315E-03  1.06901925E+01
  47   47   47     Zn   30  --   5.75834478E+01  2.73095527E+01  9.67421430E-03  1.05054559E+01
  48   48   48     Zn   30  --   6.63923069E+01  2.74434854E+01 -1.39375864E-02  1.07085160E+01
  49   49   49     Zn   30  --   6.86859587E+01  2.92446257E+01  7.80002338E-02  1.06757450E+01
  50   50   50     Zn   30  --   6.02444905E+01  2.94213590E+01  1.68399409E-01  1.04895995E+01
------------------------------------------------------------------------------------------------
  Sum                            3.72065491E+03  6.38227675E+02 -7.18361481E-12  3.35999996E+02
```

The error bar is the root of the sum of the squares of the two changes in each element's mean. It covers the settings and the choice between these two functionals, and not the choice of how to divide space.

| Element | First run (e) | Lighter settings (e) | HSE06 (e) | ± |
| --- | --- | --- | --- | --- |
| Mg | +1.721 | +1.720 | +1.717 | 0.003 |
| Zn | +1.383 | +1.385 | +1.401 | 0.017 |
| O | -1.233 | -1.234 | -1.248 | 0.014 |
| F | -0.834 | -0.834 | -0.835 | 0.002 |

Hirshfeld's rule divides space otherwise. It shares the density at each point among the atoms in proportion to their free, neutral densities, and usually gives smaller charges. Here it was applied to the smooth valence density of the first run.

```
* Integrated atomic properties
# Integrable properties 1 to 4
# Id   cp   ncp   Name  Z   mult     Volume            Pop             Lap          electrons
  1    1    1      O    8   --   5.20140284E+01  8.32858552E+00 -1.97498303E+00  6.32868261E+00
  2    2    2      O    8   --   5.12514101E+01  8.34042040E+00 -1.94967341E+00  6.33136077E+00
  3    3    3      O    8   --   5.48185497E+01  8.34734235E+00 -1.91591548E+00  6.34622807E+00
  4    4    4      O    8   --   5.12420186E+01  8.33321811E+00 -1.95250015E+00  6.33127283E+00
  5    5    5      F    9   --   5.90546471E+01  9.23398552E+00 -2.11366027E+00  7.22886881E+00
  6    6    6      F    9   --   5.39505382E+01  9.18998133E+00 -2.23453907E+00  7.20537631E+00
  7    7    7      F    9   --   5.68734276E+01  9.18116988E+00 -2.42136633E+00  7.18765804E+00
  8    8    8      F    9   --   5.67041652E+01  9.19408299E+00 -2.63733994E+00  7.16460497E+00
  9    9    9      F    9   --   5.66746078E+01  9.19652993E+00 -2.63957181E+00  7.16404787E+00
  10   10   10     F    9   --   5.81702140E+01  9.19085777E+00 -2.60671263E+00  7.17131910E+00
  11   11   11     F    9   --   5.70221356E+01  9.21296475E+00 -2.33085681E+00  7.19650088E+00
  12   12   12     F    9   --   5.68606238E+01  9.20329677E+00 -2.62320751E+00  7.16765860E+00
  13   13   13     F    9   --   5.67915375E+01  9.18326966E+00 -2.63893660E+00  7.16434824E+00
  14   14   14     F    9   --   5.98767391E+01  9.16837834E+00 -2.26660929E+00  7.20301679E+00
  15   15   15     F    9   --   5.90657734E+01  9.20249756E+00 -2.11131501E+00  7.22903206E+00
  16   16   16     F    9   --   5.73381186E+01  9.20430648E+00 -2.61214524E+00  7.16929319E+00
  17   17   17     F    9   --   5.67600025E+01  9.21215412E+00 -2.64100543E+00  7.16392766E+00
  18   18   18     F    9   --   6.05444850E+01  9.19449566E+00 -2.33654933E+00  7.19325440E+00
  19   19   19     F    9   --   5.67183244E+01  9.20048515E+00 -2.63864595E+00  7.16460071E+00
  20   20   20     F    9   --   5.67171140E+01  9.24204678E+00 -2.17304814E+00  7.22806248E+00
  21   21   21     F    9   --   5.68630985E+01  9.17605330E+00 -2.42280903E+00  7.18755472E+00
  22   22   22     F    9   --   5.67231024E+01  9.19551882E+00 -2.63871416E+00  7.16458063E+00
  23   23   23     F    9   --   5.69544281E+01  9.21990399E+00 -2.63306161E+00  7.16411625E+00
  24   24   24     F    9   --   5.74306851E+01  9.20563720E+00 -2.62793165E+00  7.16433003E+00
  25   25   25     F    9   --   5.69481216E+01  9.22541264E+00 -2.32301926E+00  7.18530168E+00
  26   26   26     F    9   --   5.66910883E+01  9.23800069E+00 -2.62858432E+00  7.16586723E+00
  27   27   27     F    9   --   5.67992029E+01  9.18386438E+00 -2.63884225E+00  7.16437246E+00
  28   28   28     F    9   --   5.99027143E+01  9.17532821E+00 -2.26616565E+00  7.20339696E+00
  29   29   29     F    9   --   5.75444506E+01  9.20735618E+00 -2.43318772E+00  7.18509541E+00
  30   30   30     F    9   --   5.73433723E+01  9.21667615E+00 -2.61306390E+00  7.16935294E+00
  31   31   31     F    9   --   5.67839266E+01  9.20066175E+00 -2.64074214E+00  7.16437141E+00
  32   32   32     F    9   --   5.69613112E+01  9.20546795E+00 -2.63172604E+00  7.16419042E+00
  33   33   33     Mg   12  --   1.05404106E+02  1.16355154E+01  5.29585611E+00  1.67445330E+00
  34   34   34     Mg   12  --   1.06360237E+02  1.16518602E+01  5.28519120E+00  1.67444953E+00
  35   35   35     Mg   12  --   1.07605450E+02  1.16711536E+01  5.44714499E+00  1.70066125E+00
  36   36   36     Mg   12  --   1.05059538E+02  1.16647385E+01  5.28140360E+00  1.67222651E+00
  37   37   37     Mg   12  --   1.08983361E+02  1.15480377E+01  5.40764800E+00  1.70041002E+00
  38   38   38     Mg   12  --   1.05414636E+02  1.16610055E+01  5.29597683E+00  1.67441664E+00
  39   39   39     Mg   12  --   1.05613056E+02  1.15148322E+01  5.28529303E+00  1.67144090E+00
  40   40   40     Mg   12  --   1.07040660E+02  1.15318693E+01  5.45323545E+00  1.70291179E+00
  41   41   41     Mg   12  --   1.05074837E+02  1.16966803E+01  5.28113630E+00  1.67219944E+00
  42   42   42     Mg   12  --   1.09012906E+02  1.15946876E+01  5.40755637E+00  1.70033525E+00
  43   43   43     Zn   30  --   1.03177723E+02  3.50699313E+01  3.59002588E+00  1.15575977E+01
  44   44   44     Zn   30  --   1.00454858E+02  2.85241880E+01  2.36363608E+00  1.16522002E+01
  45   45   45     Zn   30  --   1.10554866E+02  2.89843545E+01  3.53163427E+00  1.15376949E+01
  46   46   46     Zn   30  --   1.02978996E+02  2.88567982E+01  2.40618704E+00  1.16433011E+01
  47   47   47     Zn   30  --   1.03184814E+02  3.25687548E+01  3.60722877E+00  1.15575011E+01
  48   48   48     Zn   30  --   1.00472188E+02  2.84170638E+01  2.36355788E+00  1.16522073E+01
  49   49   49     Zn   30  --   1.06939069E+02  2.86200278E+01  2.40602379E+00  1.16161302E+01
  50   50   50     Zn   30  --   1.11929645E+02  2.85535432E+01  3.60769357E+00  1.15182164E+01
------------------------------------------------------------------------------------------------
  Sum                            3.72065491E+03  6.46774992E+02 -2.78816081E-10  3.35999998E+02
```

critic2 took 19.1 s, reading the grids included, with 16 threads (AMD EPYC).

| Element | Valence | Mean N | Hirshfeld charge (e) | Bader charge (e) |
| --- | --- | --- | --- | --- |
| Mg | 2 | 1.684 | +0.316 | +1.721 |
| Zn | 12 | 11.592 | +0.408 | +1.383 |
| O | 6 | 6.334 | -0.334 | -1.233 |
| F | 7 | 7.182 | -0.182 | -0.834 |

The nominal charges are oxidation states that were assumed with the composition, and not calculated, so they need not be this structure's. Against them the mean Bader charges are Mg +1.72 for +2 (86%), Zn +1.38 for +2 (69%), O -1.23 for -2 (62%) and F -0.83 for -1 (83%).

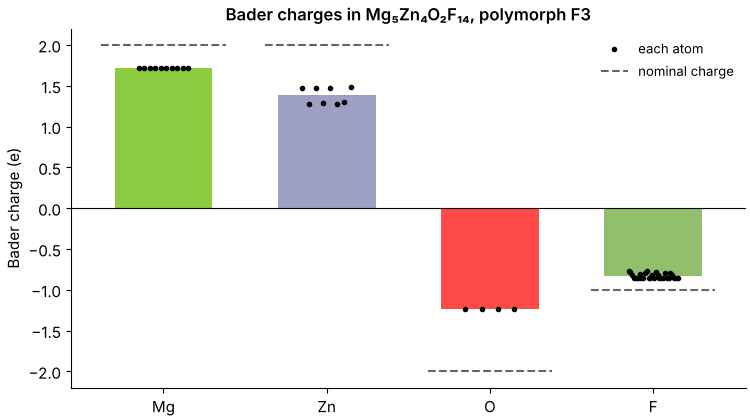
The Bader charge of each atom (dots) and each element's mean (bars), with the assumed nominal charges (dashed).

Neighbours are pairs with no third atom in the sphere that they span, and within 1.2 times either atom's nearest distance, with each distance scaled by the two covalent radii. A contact with under a fifth of the density of the densest one between the same elements is left out, as is one whose line dips twice. Along each pair's straight line the density of all electrons was interpolated, and its least value found. That lies close to the bond critical point of an unbent bond. It is low where closed shells touch, and higher where electrons are shared. Its place divides the distance into two radii.

| Pair | Distance (Å) | In the cell | Least density (e/Å³) | First radius (Å) | Second radius (Å) |
| --- | --- | --- | --- | --- | --- |
| Zn4–O2 | 1.902 | 1 | 0.711 | 0.93 | 0.97 |
| Zn4–O4 | 1.902 | 1 | 0.710 | 0.93 | 0.97 |
| Zn2–O1 | 1.923 | 1 | 0.676 | 0.94 | 0.98 |
| Zn2–O3 | 1.923 | 1 | 0.680 | 0.94 | 0.98 |
| Zn6–O3 | 1.923 | 1 | 0.679 | 0.94 | 0.98 |
| Zn6–O1 | 1.923 | 1 | 0.676 | 0.94 | 0.98 |
| Zn2–O2 | 1.927 | 1 | 0.671 | 0.94 | 0.98 |
| Zn6–O4 | 1.927 | 1 | 0.671 | 0.94 | 0.98 |
| Zn7–O3 | 1.929 | 1 | 0.660 | 0.95 | 0.98 |
| Zn7–O2 | 1.935 | 1 | 0.653 | 0.95 | 0.99 |
| Zn7–O4 | 1.935 | 1 | 0.655 | 0.95 | 0.99 |
| Zn4–O1 | 1.954 | 1 | 0.627 | 0.96 | 1.00 |
| Zn3–O1 | 1.968 | 1 | 0.599 | 0.96 | 1.00 |
| Zn1–O2 | 1.993 | 1 | 0.568 | 0.98 | 1.02 |
| Zn5–O4 | 1.993 | 1 | 0.568 | 0.98 | 1.02 |
| Zn8–O3 | 2.083 | 1 | 0.456 | 1.02 | 1.06 |
| Zn4–F2 | 1.960 | 1 | 0.530 | 0.96 | 1.00 |
| Zn2–F1 | 1.975 | 1 | 0.520 | 0.97 | 1.01 |
| Zn6–F11 | 1.975 | 1 | 0.521 | 0.97 | 1.01 |
| Zn8–F25 | 2.001 | 1 | 0.476 | 0.98 | 1.02 |
| Zn5–F17 | 2.013 | 1 | 0.465 | 0.99 | 1.03 |
| Zn8–F10 | 2.013 | 1 | 0.467 | 0.99 | 1.03 |
| Zn1–F3 | 2.014 | 1 | 0.465 | 0.99 | 1.03 |
| Zn8–F24 | 2.014 | 1 | 0.465 | 0.99 | 1.03 |
| Zn5–F21 | 2.016 | 1 | 0.467 | 0.99 | 1.03 |
| Zn1–F21 | 2.017 | 1 | 0.467 | 0.99 | 1.03 |
| Zn3–F14 | 2.039 | 1 | 0.444 | 1.00 | 1.04 |
| Zn7–F16 | 2.052 | 1 | 0.424 | 1.01 | 1.05 |
| Zn5–F7 | 2.059 | 1 | 0.421 | 1.01 | 1.05 |
| Zn1–F7 | 2.060 | 1 | 0.420 | 1.01 | 1.05 |
| Zn1–F2 | 2.067 | 1 | 0.409 | 1.01 | 1.05 |
| Zn5–F2 | 2.068 | 1 | 0.408 | 1.01 | 1.05 |
| Zn3–F1 | 2.084 | 1 | 0.390 | 1.02 | 1.06 |
| Zn3–F11 | 2.084 | 1 | 0.391 | 1.02 | 1.06 |
| Zn1–F16 | 2.091 | 1 | 0.391 | 1.02 | 1.07 |
| Zn5–F16 | 2.091 | 1 | 0.391 | 1.02 | 1.07 |
| Zn3–F10 | 2.110 | 1 | 0.371 | 1.03 | 1.08 |
| Zn3–F24 | 2.111 | 1 | 0.370 | 1.03 | 1.08 |
| Zn8–F1 | 2.187 | 1 | 0.307 | 1.07 | 1.12 |
| Zn8–F11 | 2.190 | 1 | 0.305 | 1.07 | 1.12 |
| Mg2–F6 | 1.958 | 1 | 0.310 | 0.86 | 1.10 |
| Mg8–F22 | 1.962 | 1 | 0.305 | 0.86 | 1.10 |
| Mg5–F19 | 1.964 | 1 | 0.303 | 0.86 | 1.10 |
| Mg10–F28 | 1.964 | 1 | 0.303 | 0.86 | 1.10 |
| Mg1–F4 | 1.969 | 1 | 0.299 | 0.87 | 1.10 |
| Mg4–F9 | 1.969 | 1 | 0.299 | 0.87 | 1.10 |
| Mg6–F18 | 1.969 | 1 | 0.299 | 0.87 | 1.10 |
| Mg9–F23 | 1.969 | 1 | 0.299 | 0.87 | 1.10 |
| Mg3–F8 | 1.971 | 1 | 0.297 | 0.87 | 1.10 |
| Mg5–F14 | 1.971 | 1 | 0.305 | 0.87 | 1.10 |
| Mg10–F14 | 1.971 | 1 | 0.305 | 0.87 | 1.10 |
| Mg2–F5 | 1.972 | 1 | 0.296 | 0.87 | 1.10 |
| Mg4–F13 | 1.972 | 1 | 0.296 | 0.87 | 1.10 |
| Mg7–F15 | 1.973 | 1 | 0.295 | 0.87 | 1.10 |
| Mg9–F27 | 1.973 | 1 | 0.295 | 0.87 | 1.10 |
| Mg1–F12 | 1.976 | 1 | 0.293 | 0.87 | 1.11 |
| Mg6–F26 | 1.976 | 1 | 0.293 | 0.87 | 1.11 |
| Mg8–F21 | 1.978 | 1 | 0.287 | 0.87 | 1.11 |
| Mg7–F20 | 1.979 | 1 | 0.290 | 0.87 | 1.11 |
| Mg5–F10 | 1.989 | 1 | 0.286 | 0.88 | 1.11 |
| Mg8–F17 | 1.989 | 1 | 0.284 | 0.88 | 1.11 |
| Mg8–F3 | 1.989 | 1 | 0.284 | 0.88 | 1.11 |
| Mg10–F24 | 1.989 | 1 | 0.286 | 0.88 | 1.11 |
| Mg3–F3 | 1.990 | 1 | 0.283 | 0.88 | 1.11 |
| Mg3–F17 | 1.990 | 1 | 0.283 | 0.88 | 1.11 |
| Mg5–F20 | 1.991 | 1 | 0.283 | 0.88 | 1.11 |
| Mg10–F20 | 1.991 | 1 | 0.283 | 0.88 | 1.11 |
| Mg2–F19 | 1.992 | 1 | 0.282 | 0.88 | 1.12 |
| Mg2–F28 | 1.992 | 1 | 0.282 | 0.88 | 1.12 |
| Mg3–F7 | 1.992 | 1 | 0.278 | 0.88 | 1.12 |
| Mg1–F22 | 1.995 | 1 | 0.280 | 0.88 | 1.12 |
| Mg6–F22 | 1.995 | 1 | 0.280 | 0.88 | 1.12 |
| Mg7–F28 | 1.995 | 1 | 0.280 | 0.88 | 1.12 |
| Mg7–F19 | 1.995 | 1 | 0.280 | 0.88 | 1.12 |
| Mg1–F13 | 1.996 | 1 | 0.279 | 0.88 | 1.12 |
| Mg1–F8 | 1.996 | 1 | 0.279 | 0.88 | 1.12 |
| Mg4–F15 | 1.996 | 1 | 0.279 | 0.88 | 1.12 |
| Mg4–F5 | 1.996 | 1 | 0.279 | 0.88 | 1.12 |
| Mg6–F13 | 1.996 | 1 | 0.279 | 0.88 | 1.12 |
| Mg6–F8 | 1.996 | 1 | 0.279 | 0.88 | 1.12 |
| Mg9–F15 | 1.996 | 1 | 0.279 | 0.88 | 1.12 |
| Mg9–F5 | 1.996 | 1 | 0.279 | 0.88 | 1.12 |
| Mg3–F12 | 1.997 | 1 | 0.278 | 0.88 | 1.12 |
| Mg1–F27 | 1.998 | 1 | 0.277 | 0.88 | 1.12 |
| Mg3–F26 | 1.998 | 1 | 0.278 | 0.88 | 1.12 |
| Mg4–F4 | 1.998 | 1 | 0.278 | 0.88 | 1.12 |
| Mg8–F12 | 1.998 | 1 | 0.278 | 0.88 | 1.12 |
| Mg9–F4 | 1.998 | 1 | 0.278 | 0.88 | 1.12 |
| Mg4–F18 | 1.999 | 1 | 0.277 | 0.88 | 1.12 |
| Mg6–F27 | 1.999 | 1 | 0.277 | 0.88 | 1.12 |
| Mg7–F9 | 1.999 | 1 | 0.277 | 0.88 | 1.12 |
| Mg7–F23 | 1.999 | 1 | 0.277 | 0.88 | 1.12 |
| Mg8–F26 | 1.999 | 1 | 0.278 | 0.88 | 1.12 |
| Mg9–F18 | 1.999 | 1 | 0.277 | 0.88 | 1.12 |
| Mg2–F9 | 2.002 | 1 | 0.274 | 0.88 | 1.12 |
| Mg2–F23 | 2.002 | 1 | 0.274 | 0.88 | 1.12 |
| Mg5–F25 | 2.007 | 1 | 0.270 | 0.88 | 1.12 |
| Mg10–F25 | 2.007 | 1 | 0.270 | 0.88 | 1.12 |
| Mg5–F6 | 2.013 | 1 | 0.267 | 0.89 | 1.13 |
| Mg10–F6 | 2.013 | 1 | 0.266 | 0.89 | 1.13 |

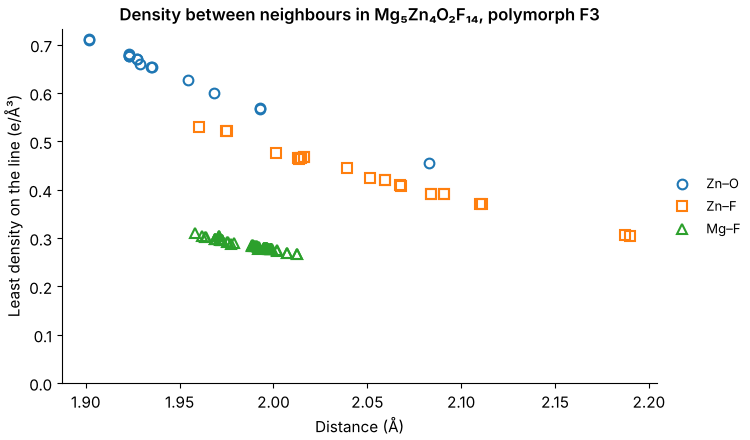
The least electron density on the straight line between each pair of neighbours, against their distance.

This is the density in e/Å³ along the densest contact of each pair of elements, against the share of the way from the first atom to the second.

| Share | Zn–O, 1.90 Å | Zn–F, 1.96 Å | Mg–F, 1.96 Å |
| --- | --- | --- | --- |
| 0.15 | 46.1 | 43.1 | 18.9 |
| 0.20 | 22.7 | 20.4 | 8.15 |
| 0.25 | 9.75 | 8.58 | 3.35 |
| 0.30 | 4.19 | 3.64 | 1.39 |
| 0.35 | 1.96 | 1.68 | 0.629 |
| 0.40 | 1.08 | 0.891 | 0.362 |
| 0.45 | 0.766 | 0.595 | 0.31 |
| 0.50 | 0.716 | 0.53 | 0.375 |
| 0.55 | 0.829 | 0.618 | 0.539 |
| 0.60 | 1.1 | 0.87 | 0.842 |
| 0.65 | 1.58 | 1.37 | 1.38 |
| 0.70 | 2.32 | 2.24 | 2.28 |
| 0.75 | 3.44 | 3.73 | 3.82 |
| 0.80 | 4.96 | 6.16 | 6.32 |
| 0.85 | 6.9 | 9.58 | 9.84 |

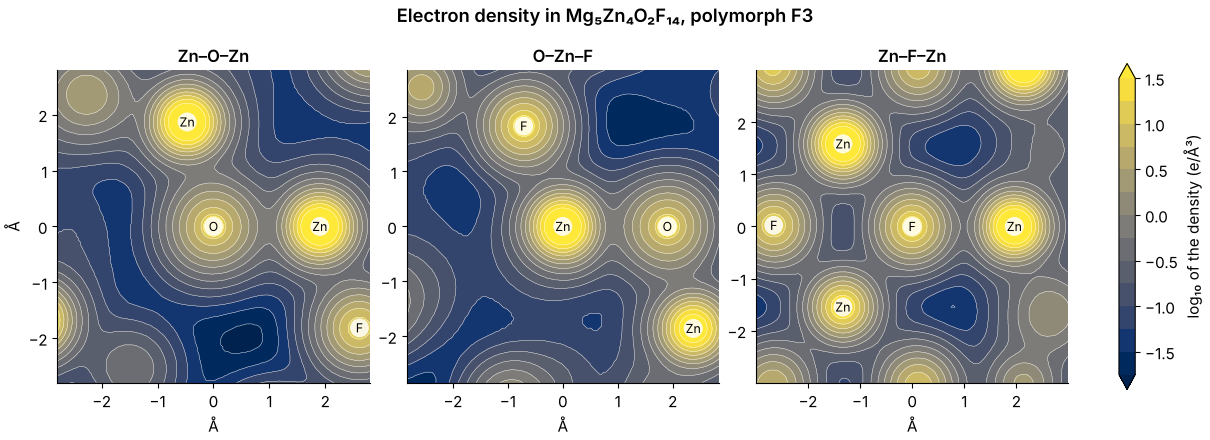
The density of all electrons in planes through Zn–O–Zn, O–Zn–F and Zn–F–Zn, with contours a quarter of a decade apart. Atoms within 0.35 Å of a plane are labelled.

The electron localisation function, ELF, is near 1 where electrons pair, 0.5 in a uniform gas, and near 0 between closed shells. It was found from the smooth valence orbitals on a grid of 28×40×120 points, so it is only qualitative near a nucleus, and means nothing inside the cores. These are its values along the same lines.

| Share | Zn–O | Zn–F | Mg–F |
| --- | --- | --- | --- |
| 0.25 | 0.03 | 0.03 | 0.03 |
| 0.30 | 0.07 | 0.07 | 0.11 |
| 0.35 | 0.13 | 0.12 | 0.24 |
| 0.40 | 0.17 | 0.13 | 0.40 |
| 0.45 | 0.19 | 0.12 | 0.54 |
| 0.50 | 0.27 | 0.13 | 0.65 |
| 0.55 | 0.46 | 0.28 | 0.74 |
| 0.60 | 0.69 | 0.55 | 0.80 |
| 0.65 | 0.82 | 0.76 | 0.83 |
| 0.70 | 0.85 | 0.82 | 0.85 |
| 0.75 | 0.82 | 0.82 | 0.84 |

| Pair | Mean ELF where the density is least |
| --- | --- |
| Zn–O | 0.22 |
| Zn–F | 0.10 |
| Mg–F | 0.50 |

Only the outer shell of Mg counts in this ELF, which raises it beside that element even where a bond is ionic. A high value there doesn't show covalent bonding.

Its maxima above 0.6 that lie over 0.45 Å from every nucleus mark bonding pairs, lone pairs, or the closed outer shell of an anion or a cation. One this close to a heavy atom can lie inside its core. In a void with almost no density the function is unreliable. Those over 0.5 Å beyond the nearest atom's covalent radius aren't listed. This is the highest beside each site.

| Nearest site | ELF | Fractional position | Distance (Å) | Next nearest | Its distance (Å) |
| --- | --- | --- | --- | --- | --- |
| O3 | 0.87 | 0.071 0.375 0.558 | 0.57 | Zn8 | 1.85 |
| O4 | 0.86 | 0.607 0.650 0.408 | 0.58 | Zn5 | 1.42 |
| O2 | 0.86 | 0.607 0.175 0.408 | 0.58 | Zn1 | 1.42 |
| F16 | 0.85 | 0.107 0.425 0.367 | 0.53 | Zn7 | 2.06 |
| F24 | 0.85 | 0.964 0.650 0.683 | 0.55 | Mg10 | 2.10 |
| F11 | 0.85 | 0.464 0.550 0.583 | 0.55 | Zn6 | 2.20 |
| F14 | 0.85 | 0.607 0.850 0.700 | 0.60 | Mg5 | 2.28 |
| F1 | 0.85 | 0.464 0.175 0.575 | 0.54 | Zn2 | 2.07 |
| F10 | 0.85 | 0.964 0.050 0.683 | 0.51 | Mg5 | 2.09 |
| F2 | 0.85 | 0.071 0.925 0.358 | 0.54 | Zn4 | 2.00 |
| F21 | 0.85 | 0.429 0.450 0.308 | 0.56 | Mg8 | 1.89 |
| F7 | 0.85 | 0.429 0.925 0.317 | 0.57 | Mg3 | 2.02 |
| O1 | 0.85 | 0.143 0.875 0.550 | 0.61 | Zn3 | 1.37 |
| F20 | 0.85 | 0.000 0.300 0.817 | 0.58 | Mg7 | 1.40 |
| F6 | 0.85 | 0.000 0.800 0.817 | 0.56 | Mg2 | 1.41 |
| F23 | 0.85 | 0.071 0.525 0.933 | 0.55 | Mg9 | 1.42 |
| F9 | 0.85 | 0.071 0.025 0.933 | 0.56 | Mg4 | 1.42 |
| F27 | 0.85 | 0.464 0.500 0.042 | 0.60 | Mg9 | 1.39 |
| F13 | 0.85 | 0.464 0.000 0.042 | 0.60 | Mg4 | 1.39 |
| F4 | 0.85 | 0.000 0.250 0.058 | 0.60 | Mg1 | 1.39 |
| F18 | 0.85 | 0.000 0.750 0.058 | 0.60 | Mg6 | 1.39 |
| F17 | 0.85 | 0.071 0.625 0.250 | 0.57 | Mg8 | 1.45 |
| F3 | 0.85 | 0.107 0.125 0.258 | 0.57 | Mg3 | 1.44 |
| F25 | 0.85 | 0.571 0.300 0.733 | 0.54 | Mg5 | 1.86 |
| F28 | 0.85 | 0.536 0.575 0.800 | 0.55 | Mg10 | 1.45 |
| F19 | 0.84 | 0.536 0.075 0.800 | 0.55 | Mg5 | 1.45 |
| F8 | 0.84 | 0.036 0.975 0.175 | 0.61 | Mg3 | 1.37 |
| F5 | 0.84 | 0.536 0.775 0.917 | 0.55 | Mg2 | 1.47 |
| F22 | 0.84 | 0.036 0.475 0.175 | 0.62 | Mg8 | 1.36 |
| F15 | 0.84 | 0.536 0.275 0.917 | 0.54 | Mg7 | 1.47 |
| F26 | 0.84 | 0.571 0.725 0.167 | 0.55 | Mg6 | 1.49 |
| F12 | 0.84 | 0.571 0.225 0.167 | 0.55 | Mg1 | 1.49 |

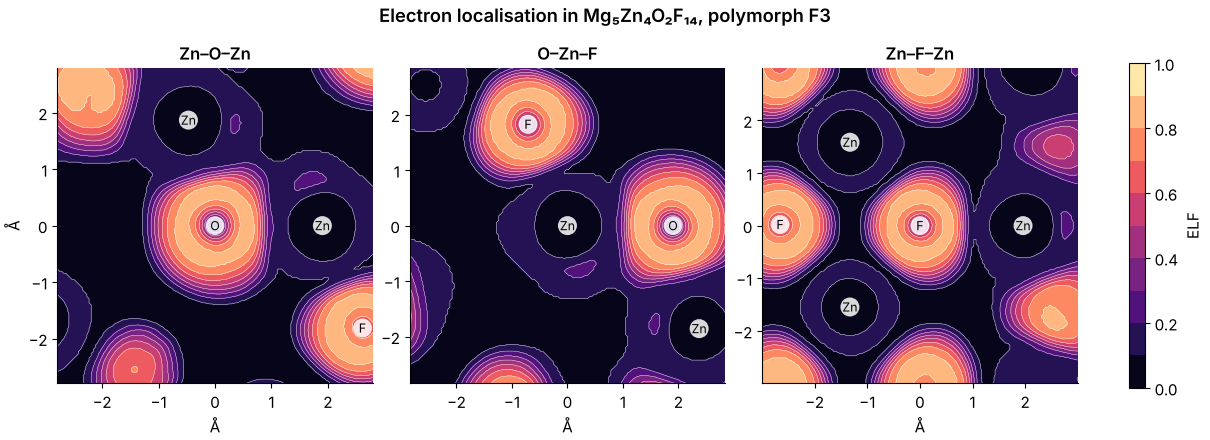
The electron localisation function of the valence electrons in planes through Zn–O–Zn, O–Zn–F and Zn–F–Zn. Atoms within 0.35 Å of a plane are labelled, and values inside their cores mean nothing. Any specks or ragged edges where the density is low are numerical noise.

VASP averages an electron's electrostatic energy in the smooth density over a small sphere round each nucleus. Between atoms of one element, a lower energy tends to bind the core electrons more tightly. It isn't a core level, which also feels exchange and correlation, and the true shape of the atom's own shells inside its sphere. So calculated core levels can split by more or less. These are VASP's values in eV, with the atoms in order of atomic number.

```
 average (electrostatic) potential at core
       1-121.3494       2-121.3307       3-120.9453       4-121.3324       5-119.3236
       6-120.0126       7-119.5537       8-119.3963       9-119.3815      10-119.2345
      11-119.7386      12-119.4157      13-119.3818      14-119.2700      15-119.3189
      16-119.4828      17-119.4251      18-119.1286      19-119.3828      20-119.5754
      21-119.5555      22-119.4012      23-119.3656      24-119.4778      25-119.8283
      26-119.4467      27-119.3818      28-119.2627      29-119.3155      30-119.4827
      31-119.4227      32-119.3637      33 -40.1689      34 -40.0635      35 -40.2495
      36 -40.1325      37 -40.0337      38 -40.1702      39 -40.1446      40 -40.2299
      41 -40.1334      42 -40.0335      43 -69.7578      44 -69.8533      45 -69.5859
      46 -69.8679      47 -69.7579      48 -69.8516      49 -69.9659      50 -69.6490
```

| Site | Energy at the core (eV) | Below the element's mean (eV) | Madelung potential of the Bader charges (V) | Of the nominal charges (V) |
| --- | --- | --- | --- | --- |
| Mg1 | -40.169 | +0.03 | -19.12 | -22.41 |
| Mg2 | -40.063 | -0.07 | -19.35 | -22.92 |
| Mg3 | -40.249 | +0.11 | -18.94 | -22.12 |
| Mg4 | -40.133 | 0.00 | -19.20 | -22.63 |
| Mg5 | -40.034 | -0.10 | -19.24 | -22.93 |
| Mg6 | -40.170 | +0.03 | -19.12 | -22.41 |
| Mg7 | -40.145 | +0.01 | -19.27 | -22.81 |
| Mg8 | -40.230 | +0.09 | -18.96 | -22.20 |
| Mg9 | -40.133 | 0.00 | -19.20 | -22.63 |
| Mg10 | -40.033 | -0.10 | -19.25 | -22.94 |
| Zn1 | -69.758 | -0.03 | -16.20 | -21.43 |
| Zn2 | -69.853 | +0.07 | -13.48 | -21.23 |
| Zn3 | -69.586 | -0.20 | -16.67 | -22.54 |
| Zn4 | -69.868 | +0.08 | -13.72 | -21.25 |
| Zn5 | -69.758 | -0.03 | -16.20 | -21.43 |
| Zn6 | -69.852 | +0.07 | -13.48 | -21.23 |
| Zn7 | -69.966 | +0.18 | -14.01 | -21.64 |
| Zn8 | -69.649 | -0.14 | -17.03 | -22.65 |
| O1 | -121.349 | +0.11 | +16.57 | +26.17 |
| O2 | -121.331 | +0.09 | +16.65 | +26.36 |
| O3 | -120.945 | -0.29 | +15.72 | +24.98 |
| O4 | -121.332 | +0.09 | +16.66 | +26.36 |
| F1 | -119.324 | -0.12 | +8.76 | +11.96 |
| F2 | -120.013 | +0.57 | +10.16 | +14.14 |
| F3 | -119.554 | +0.11 | +10.25 | +12.75 |
| F4 | -119.396 | -0.04 | +10.78 | +12.27 |
| F5 | -119.382 | -0.06 | +10.72 | +12.11 |
| F6 | -119.234 | -0.21 | +10.49 | +11.71 |
| F7 | -119.739 | +0.30 | +9.93 | +12.92 |
| F8 | -119.416 | -0.02 | +10.87 | +12.48 |
| F9 | -119.382 | -0.06 | +10.71 | +12.07 |
| F10 | -119.270 | -0.17 | +8.92 | +11.21 |
| F11 | -119.319 | -0.12 | +8.76 | +11.95 |
| F12 | -119.483 | +0.04 | +10.91 | +12.57 |
| F13 | -119.425 | -0.02 | +10.83 | +12.34 |
| F14 | -119.129 | -0.31 | +9.42 | +11.31 |
| F15 | -119.383 | -0.06 | +10.73 | +12.11 |
| F16 | -119.575 | +0.14 | +9.61 | +13.12 |
| F17 | -119.555 | +0.12 | +10.25 | +12.75 |
| F18 | -119.401 | -0.04 | +10.79 | +12.27 |
| F19 | -119.366 | -0.07 | +10.63 | +11.90 |
| F20 | -119.478 | +0.04 | +10.74 | +12.02 |
| F21 | -119.828 | +0.39 | +9.90 | +12.89 |
| F22 | -119.447 | +0.01 | +10.91 | +12.53 |
| F23 | -119.382 | -0.06 | +10.71 | +12.07 |
| F24 | -119.263 | -0.18 | +8.91 | +11.20 |
| F25 | -119.316 | -0.12 | +9.55 | +11.43 |
| F26 | -119.483 | +0.04 | +10.91 | +12.57 |
| F27 | -119.423 | -0.02 | +10.82 | +12.33 |
| F28 | -119.364 | -0.08 | +10.63 | +11.89 |

The Madelung potentials are Ewald sums over point charges at the other nuclei. A higher one binds electrons more tightly, but it leaves out the atom's own charge and the shapes of its neighbours, so it need not follow small shifts. Their energy, E = ½ Σ qV, is -8.18 eV per atom with the Bader charges and -13.49 with the nominal ones.

## Thermal expansion and heat capacity of polymorph F3

The phonons here are calculated in the learned interatomic potential that was used for the structure search.

A harmonic crystal doesn't expand. A real one does because its frequencies change with strain, so that straining it can lower the phonons' free energy at the cost of some elastic energy. Two routes are taken. The first expands to first order about the static structure, which gives every direction. The second finds the least of the free energy over several volumes, which also gives the bulk modulus against temperature, but it keeps the static shape of the cell at each volume. Neither includes the change of frequency that the phonons' own amplitudes bring.

Polymorph F3's values are those of ordering F3-1 (P1, 50 atoms) alone. It stands for 98% of the weight at 300 K, which is its own and that of any other orderings that weren't calculated and are assigned to it. It is periodic, so disorder among the sites isn't included.

### Polymorph F3

The ordering (P1, 50 atoms) was taken from DFT and relaxed again in the learned potential, since phonons need a structure at rest in the forces that are used. Its volume went from 11.027 to 11.072 Å³ per atom, a change of 0.4%, and the furthest that an atom moved within the cell was 0.040 Å. The conventional cell is then a = 4.652, b = 6.159 and c = 19.388 Å, with α = 94.6°, β = 91.3° and γ = 90.0°.

The force constants come from moving each of the 50 atoms of the primitive cell by ±0.02 Å along three axes, in a supercell of 3400 atoms. On a mesh of 12×10×2 wave vectors, which avoids Γ, the frequencies reach 19.17 THz and average 9.41 THz. The lowest is 0.35 THz, so none is imaginary.

The mesh's modes are spread as follows, per atom of the crystal. Each mode is divided among the elements by their shares of its kinetic energy.

| Frequency (THz) | All | O | F | Mg | Zn |
| --- | --- | --- | --- | --- | --- |
| 0.00 to 0.64 | 0.0010 | 0.0000 | 0.0004 | 0.0002 | 0.0004 |
| 0.64 to 1.28 | 0.0047 | 0.0003 | 0.0016 | 0.0007 | 0.0022 |
| 1.28 to 1.92 | 0.0188 | 0.0011 | 0.0054 | 0.0021 | 0.0103 |
| 1.92 to 2.56 | 0.0567 | 0.0029 | 0.0131 | 0.0043 | 0.0363 |
| 2.56 to 3.19 | 0.0843 | 0.0035 | 0.0218 | 0.0069 | 0.0521 |
| 3.19 to 3.83 | 0.1093 | 0.0040 | 0.0388 | 0.0116 | 0.0549 |
| 3.83 to 4.47 | 0.1562 | 0.0042 | 0.0767 | 0.0196 | 0.0557 |
| 4.47 to 5.11 | 0.1720 | 0.0025 | 0.1038 | 0.0240 | 0.0416 |
| 5.11 to 5.75 | 0.1577 | 0.0021 | 0.0967 | 0.0201 | 0.0387 |
| 5.75 to 6.39 | 0.1625 | 0.0014 | 0.1132 | 0.0191 | 0.0287 |
| 6.39 to 7.03 | 0.1472 | 0.0015 | 0.0918 | 0.0272 | 0.0267 |
| 7.03 to 7.67 | 0.1640 | 0.0019 | 0.1012 | 0.0355 | 0.0253 |
| 7.67 to 8.31 | 0.1405 | 0.0019 | 0.0814 | 0.0274 | 0.0298 |
| 8.31 to 8.95 | 0.1190 | 0.0008 | 0.0796 | 0.0239 | 0.0147 |
| 8.95 to 9.58 | 0.1328 | 0.0005 | 0.1001 | 0.0223 | 0.0100 |
| 9.58 to 10.22 | 0.1202 | 0.0006 | 0.0928 | 0.0205 | 0.0063 |
| 10.22 to 10.86 | 0.1153 | 0.0011 | 0.0841 | 0.0257 | 0.0045 |
| 10.86 to 11.50 | 0.1110 | 0.0007 | 0.0720 | 0.0350 | 0.0033 |
| 11.50 to 12.14 | 0.0993 | 0.0013 | 0.0640 | 0.0311 | 0.0030 |
| 12.14 to 12.78 | 0.1505 | 0.0038 | 0.0899 | 0.0528 | 0.0040 |
| 12.78 to 13.42 | 0.1130 | 0.0081 | 0.0622 | 0.0384 | 0.0042 |
| 13.42 to 14.06 | 0.1175 | 0.0072 | 0.0682 | 0.0388 | 0.0033 |
| 14.06 to 14.70 | 0.0862 | 0.0085 | 0.0460 | 0.0294 | 0.0022 |
| 14.70 to 15.33 | 0.0985 | 0.0147 | 0.0572 | 0.0238 | 0.0028 |
| 15.33 to 15.97 | 0.1248 | 0.0438 | 0.0556 | 0.0193 | 0.0062 |
| 15.97 to 16.61 | 0.0585 | 0.0156 | 0.0262 | 0.0148 | 0.0019 |
| 16.61 to 17.25 | 0.0715 | 0.0369 | 0.0193 | 0.0117 | 0.0036 |
| 17.25 to 17.89 | 0.0430 | 0.0201 | 0.0112 | 0.0093 | 0.0023 |
| 17.89 to 18.53 | 0.0260 | 0.0165 | 0.0040 | 0.0035 | 0.0020 |
| 18.53 to 19.17 | 0.0380 | 0.0324 | 0.0018 | 0.0009 | 0.0029 |

#### Heat capacity and entropy

With x = hν/kT, a mode adds k·x²eˣ/(eˣ − 1)² to the heat capacity, k[x/(eˣ − 1) − ln(1 − e⁻ˣ)] to the entropy, and hν/2 + kT ln(1 − e⁻ˣ) to the free energy. These are averaged over the mesh, and given per atom. The mean square frequency is 107.82 THz², which corresponds to a Debye temperature of (h/k)·√(5⟨ν²⟩/3) = 643 K.

| T (K) | Free energy (meV) | Energy (meV) | Entropy (k) | Cv (k) | Cv (J/(g K)) |
| --- | --- | --- | --- | --- | --- |
| 0 | 58.40 | 58.40 | 0.0000 | 0.0000 | 0.0000 |
| 30 | 58.38 | 58.45 | 0.0269 | 0.0849 | 0.0259 |
| 40 | 58.35 | 58.57 | 0.0639 | 0.1819 | 0.0555 |
| 50 | 58.27 | 58.77 | 0.1172 | 0.3030 | 0.0925 |
| 75 | 57.83 | 59.79 | 0.3042 | 0.6475 | 0.1976 |
| 100 | 56.92 | 61.56 | 0.5381 | 0.9914 | 0.3026 |
| 125 | 55.49 | 64.04 | 0.7936 | 1.3033 | 0.3978 |
| 150 | 53.50 | 67.15 | 1.0556 | 1.5722 | 0.4799 |
| 200 | 47.84 | 74.86 | 1.5679 | 1.9818 | 0.6049 |
| 250 | 40.05 | 84.03 | 2.0416 | 2.2561 | 0.6886 |
| 300 | 30.31 | 94.17 | 2.4703 | 2.4404 | 0.7449 |
| 350 | 18.82 | 104.98 | 2.8566 | 2.5672 | 0.7836 |
| 400 | 5.75 | 116.24 | 3.2056 | 2.6569 | 0.8109 |
| 450 | −8.76 | 127.84 | 3.5225 | 2.7221 | 0.8308 |
| 500 | −24.57 | 139.68 | 3.8119 | 2.7708 | 0.8457 |
| 600 | −59.68 | 163.86 | 4.3235 | 2.8370 | 0.8659 |
| 700 | −98.88 | 188.50 | 4.7641 | 2.8785 | 0.8786 |
| 800 | −141.63 | 213.43 | 5.1504 | 2.9061 | 0.8870 |
| 900 | −187.52 | 238.56 | 5.4939 | 2.9253 | 0.8929 |
| 1000 | −236.22 | 263.83 | 5.8029 | 2.9392 | 0.8971 |

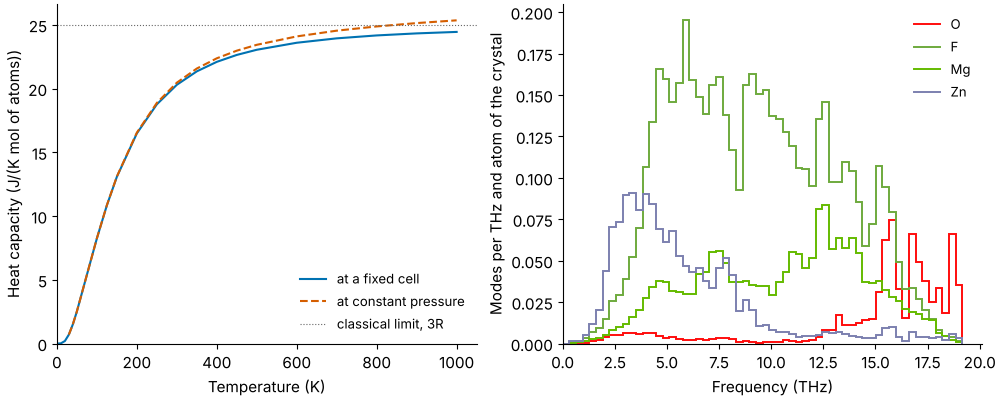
The lattice's heat capacity in F3 (left), and the density of the phonons from which it comes, divided among the elements by their shares of each mode's kinetic energy (right).

#### Stiffness

The cell was strained by ±0.6% in each of the six Voigt directions, with shears as engineering strains, and its atoms were relaxed each time. x, y and z are the Cartesian axes in which the conventional cell's unit vectors are a = (−1.000, 0.000, 0.000), b = (0.000, −1.000, 0.000), c = (0.022, 0.080, 0.997). Stresses are in GPa, and positive in tension.

| Strain | xx | yy | zz | yz | xz | xy | Energy (meV/atom) | Largest shift (Å) |
| --- | --- | --- | --- | --- | --- | --- | --- | --- |
| +xx | 0.837 | 0.450 | 0.538 | 0.000 | −0.003 | 0.000 | 0.177 | 0.010 |
| −xx | −0.850 | −0.465 | −0.561 | 0.000 | 0.003 | 0.000 | 0.179 | 0.010 |
| +yy | 0.451 | 1.155 | 0.431 | 0.000 | −0.005 | 0.000 | 0.243 | 0.009 |
| −yy | −0.465 | −1.190 | −0.444 | 0.000 | 0.004 | 0.000 | 0.248 | 0.009 |
| +zz | 0.538 | 0.429 | 0.915 | 0.000 | 0.015 | 0.000 | 0.193 | 0.008 |
| −zz | −0.561 | −0.446 | −0.938 | 0.000 | −0.013 | 0.000 | 0.197 | 0.008 |
| +yz | −0.003 | 0.001 | 0.000 | 0.266 | 0.000 | −0.021 | 0.058 | 0.014 |
| −yz | −0.003 | 0.001 | 0.000 | −0.266 | 0.000 | 0.021 | 0.058 | 0.014 |
| +xz | −0.007 | −0.007 | 0.012 | 0.000 | 0.398 | 0.000 | 0.085 | 0.015 |
| −xz | −0.001 | 0.002 | −0.016 | 0.000 | −0.400 | 0.000 | 0.086 | 0.015 |
| +xy | −0.002 | 0.000 | −0.001 | −0.021 | −0.001 | 0.309 | 0.067 | 0.008 |
| −xy | −0.002 | 0.000 | −0.001 | 0.021 | −0.001 | −0.309 | 0.067 | 0.008 |

Each column of the stiffness is the difference between two such stresses over 0.012. So C₁₁ = (0.837 − (−0.850))/0.012 = 140.6 GPa. Making the matrix symmetric and giving it the relaxed structure's symmetry changes no entry by more than 0.1 GPa.

| C (GPa) | xx | yy | zz | yz | xz | xy |
| --- | --- | --- | --- | --- | --- | --- |
| xx | 140.6 | 76.3 | 91.6 | 0.0 | −0.5 | 0.0 |
| yy | 76.3 | 195.4 | 72.9 | 0.0 | −0.7 | 0.0 |
| zz | 91.6 | 72.9 | 154.4 | 0.0 | 2.3 | 0.0 |
| yz | 0.0 | 0.0 | 0.0 | 44.3 | 0.0 | −3.5 |
| xz | −0.5 | −0.7 | 2.3 | 0.0 | 66.5 | 0.0 |
| xy | 0.0 | 0.0 | 0.0 | −3.5 | 0.0 | 51.5 |

Its least eigenvalue is 42.9 GPa, so it resists every strain. Its inverse is the compliance S, and one over the sum of S's upper left nine entries is the static bulk modulus under even pressure, 107.2 GPa.

#### Grüneisen parameters

The force constants were calculated again in each of the twelve strained cells. A mode with eigenvector e and angular frequency ω then has γᵢ = −⟨e|∂D/∂εᵢ|e⟩/(2ω²) = −∂ln ω/∂εᵢ, where D is the dynamical matrix, and its volume parameter is the mean of γ along x, y and z. The optical modes at Γ are these. Modes within 0.005 THz share their mean. No separate long-range electric term is added to the phonons, so the splitting of longitudinal from transverse optical modes is missing at Γ and rough near it.

| Mode | THz | Mostly | γ xx | γ yy | γ zz | γ volume |
| --- | --- | --- | --- | --- | --- | --- |
| 4 | 1.57 | Zn 45% | 1.03 | −1.05 | −0.74 | −0.25 |
| 5 | 1.77 | Zn 41% | 0.71 | −0.30 | 1.09 | 0.50 |
| 6 | 1.84 | Zn 39% | 1.30 | 1.05 | 0.80 | 1.05 |
| 7 | 2.31 | F 45% | 1.21 | 0.60 | 1.15 | 0.99 |
| 8 | 2.73 | Zn 73% | 0.69 | −1.34 | −1.19 | −0.61 |
| 9 | 2.82 | Zn 62% | 1.21 | −0.28 | 0.62 | 0.51 |
| 10 | 2.94 | F 83% | −1.87 | −2.05 | −3.37 | −2.43 |
| 11 | 3.00 | F 49% | 0.22 | −0.02 | −0.28 | −0.03 |
| 12 | 3.16 | Zn 65% | 0.59 | −0.60 | −0.17 | −0.06 |
| 13 | 3.31 | Zn 38% | 0.55 | −0.38 | 0.66 | 0.27 |
| 14 | 3.46 | Zn 47% | 0.71 | 0.36 | 1.17 | 0.75 |
| 15 | 3.63 | F 66% | 0.21 | −0.09 | −0.74 | −0.21 |
| 16 | 3.77 | F 56% | 0.30 | 0.72 | 0.52 | 0.52 |
| 17 | 3.79 | F 68% | 0.10 | 0.14 | 0.07 | 0.10 |
| 18 | 3.84 | Zn 83% | 0.02 | −0.84 | −0.25 | −0.36 |
| 19 | 3.92 | Zn 67% | 0.21 | −0.40 | −0.10 | −0.09 |
| 20 | 4.07 | Zn 47% | 0.33 | 0.05 | 0.24 | 0.21 |
| 21 | 4.16 | Zn 63% | 0.48 | 0.01 | −0.23 | 0.09 |
| 22 | 4.34 | Zn 55% | 0.21 | 0.85 | −0.18 | 0.29 |
| 23 | 4.36 | Zn 60% | 0.95 | 0.10 | 1.10 | 0.72 |
| 24 | 4.56 | Zn 63% | −0.06 | 0.48 | 0.10 | 0.17 |
| 25 | 4.61 | F 42% | 0.23 | −0.20 | 0.72 | 0.25 |
| 26 | 4.69 | Zn 59% | 0.57 | 1.22 | 0.93 | 0.91 |
| 27 | 4.84 | F 57% | −0.16 | 0.59 | 0.24 | 0.22 |
| 28 | 5.03 | F 45% | 0.03 | 0.31 | −0.22 | 0.04 |
| 29 | 5.08 | F 62% | 0.66 | 0.45 | −0.88 | 0.08 |
| 30 | 5.20 | F 57% | 0.39 | 0.56 | −0.68 | 0.09 |
| 31 | 5.24 | F 55% | 0.48 | 0.56 | 0.01 | 0.35 |
| 32 | 5.31 | F 49% | 1.79 | 1.55 | 0.82 | 1.39 |
| 33 | 5.42 | F 60% | 1.84 | 1.30 | 0.38 | 1.17 |
| 34 | 5.52 | F 78% | 0.08 | 0.35 | −0.11 | 0.11 |
| 35 | 5.63 | F 61% | 0.53 | 0.41 | −0.01 | 0.31 |
| 36 | 5.76 | F 60% | 0.42 | 0.51 | 0.47 | 0.47 |
| 37 | 5.81 | F 77% | 0.37 | 0.37 | −0.51 | 0.08 |
| 38 | 5.91 | F 45% | 0.90 | 1.34 | 0.93 | 1.06 |
| 39 | 5.98 | F 70% | 0.45 | 0.21 | −0.19 | 0.16 |
| 40 | 6.08 | F 76% | 0.30 | 0.39 | 0.31 | 0.33 |
| 41 | 6.09 | F 94% | −0.06 | 0.61 | −0.06 | 0.16 |
| 42 | 6.16 | F 60% | 1.09 | 1.15 | 1.00 | 1.08 |
| 43 | 6.19 | F 82% | 0.04 | 0.30 | 0.06 | 0.14 |
| 44 | 6.25 | F 78% | 0.36 | 0.09 | 0.14 | 0.20 |
| 45 | 6.28 | F 98% | 0.08 | 0.34 | −0.14 | 0.09 |
| 46 | 6.33 | F 76% | 0.79 | 0.40 | 0.46 | 0.55 |
| 47 | 6.39 | F 92% | 0.23 | 0.33 | 0.18 | 0.25 |
| 48 | 6.56 | F 50% | 0.81 | 0.61 | 0.35 | 0.59 |
| 49 | 6.64 | F 61% | 0.37 | 0.47 | 0.07 | 0.30 |
| 50 | 6.73 | F 70% | 1.22 | 0.73 | 0.61 | 0.85 |
| 51 | 6.83 | F 62% | 0.39 | 0.79 | 0.43 | 0.54 |
| 52 | 7.01 | F 50% | 0.31 | 0.75 | 0.70 | 0.59 |
| 53 | 7.11 | F 52% | 0.39 | 0.91 | 0.50 | 0.60 |
| 54 | 7.22 | F 85% | 1.42 | 1.57 | 0.86 | 1.28 |
| 55 | 7.28 | F 41% | 0.13 | 0.48 | 0.84 | 0.48 |
| 56 | 7.35 | F 59% | 0.24 | 0.59 | 0.25 | 0.36 |
| 57 | 7.39 | F 42% | 0.22 | 0.46 | 0.72 | 0.47 |
| 58 | 7.46 | F 49% | 0.81 | 1.13 | 0.99 | 0.98 |
| 59 | 7.50 | F 55% | 0.72 | 1.02 | 1.03 | 0.92 |
| 60 | 7.57 | F 50% | 1.17 | 1.48 | 1.26 | 1.30 |
| 61 | 7.57 | F 54% | 1.17 | 1.48 | 1.26 | 1.30 |
| 62 | 7.64 | F 54% | 0.89 | 0.94 | 1.02 | 0.95 |
| 63 | 7.70 | F 65% | −0.08 | 0.74 | 0.66 | 0.44 |
| 64 | 7.74 | F 42% | 0.56 | 0.95 | 1.07 | 0.86 |
| 65 | 7.77 | Mg 60% | 0.66 | 0.53 | 1.46 | 0.88 |
| 66 | 7.87 | F 67% | 0.84 | 0.93 | 0.67 | 0.81 |
| 67 | 7.98 | F 67% | 1.27 | 1.58 | 1.04 | 1.30 |
| 68 | 8.01 | Zn 74% | 1.34 | 0.79 | 1.24 | 1.12 |
| 69 | 8.26 | F 80% | 1.04 | 0.97 | 0.77 | 0.92 |
| 70 | 8.28 | F 67% | 1.19 | 1.03 | 1.12 | 1.11 |
| 71 | 8.51 | F 75% | 1.01 | 0.83 | 0.91 | 0.92 |
| 72 | 8.69 | F 75% | 1.20 | 1.67 | 1.06 | 1.31 |
| 73 | 8.69 | F 89% | 1.20 | 1.67 | 1.06 | 1.31 |
| 74 | 8.76 | F 92% | 1.35 | 2.48 | 1.24 | 1.69 |
| 75 | 8.80 | F 90% | 1.43 | 2.39 | 1.29 | 1.70 |
| 76 | 8.87 | F 82% | 1.36 | 1.76 | 1.60 | 1.57 |
| 77 | 8.91 | F 89% | 1.45 | 2.24 | 1.27 | 1.66 |
| 78 | 8.97 | F 73% | 1.30 | 2.02 | 1.29 | 1.54 |
| 79 | 8.98 | F 55% | 1.17 | 1.76 | 1.17 | 1.37 |
| 80 | 9.02 | F 97% | 1.04 | 2.64 | 1.81 | 1.83 |
| 81 | 9.11 | F 65% | 1.03 | 0.94 | 1.20 | 1.06 |
| 82 | 9.25 | F 66% | 1.50 | 1.41 | 1.62 | 1.51 |
| 83 | 9.49 | F 85% | 1.69 | 2.32 | 1.37 | 1.80 |
| 84 | 9.86 | F 90% | 2.11 | 2.19 | 1.82 | 2.04 |
| 85 | 9.94 | F 85% | 1.68 | 2.31 | 1.63 | 1.87 |
| 86 | 10.28 | F 71% | 1.32 | 1.66 | 1.22 | 1.40 |
| 87 | 10.41 | F 87% | 1.97 | 2.05 | 1.64 | 1.89 |
| 88 | 10.41 | F 71% | 1.23 | 1.65 | 1.34 | 1.40 |
| 89 | 10.67 | F 77% | 1.17 | 2.59 | 1.22 | 1.66 |
| 90 | 10.74 | F 68% | 1.62 | 3.31 | 1.55 | 2.16 |
| 91 | 10.87 | F 76% | 1.82 | 2.96 | 1.58 | 2.12 |
| 92 | 10.94 | F 61% | 1.21 | 1.78 | 1.22 | 1.40 |
| 93 | 10.99 | F 72% | 1.52 | 2.02 | 1.26 | 1.60 |
| 94 | 11.08 | F 57% | 1.33 | 1.59 | 1.32 | 1.42 |
| 95 | 11.27 | F 63% | 1.43 | 2.92 | 1.58 | 1.98 |
| 96 | 11.33 | F 67% | 1.29 | 3.66 | 1.44 | 2.13 |
| 97 | 11.35 | F 67% | 1.27 | 3.61 | 1.41 | 2.10 |
| 98 | 11.50 | F 52% | 0.98 | 1.64 | 1.37 | 1.33 |
| 99 | 11.57 | F 69% | 1.44 | 2.75 | 1.38 | 1.85 |
| 100 | 11.68 | F 79% | 1.55 | 2.05 | 1.66 | 1.75 |
| 101 | 11.81 | F 54% | 1.66 | 1.27 | 1.44 | 1.46 |
| 102 | 12.02 | F 69% | 1.69 | 1.58 | 1.91 | 1.72 |
| 103 | 12.10 | F 53% | 1.40 | 2.50 | 1.57 | 1.82 |
| 104 | 12.14 | F 54% | 1.51 | 2.22 | 1.57 | 1.77 |
| 105 | 12.23 | F 68% | 1.92 | 1.38 | 1.98 | 1.76 |
| 106 | 12.28 | F 72% | 1.57 | 1.74 | 1.67 | 1.66 |
| 107 | 12.33 | F 64% | 1.72 | 1.59 | 1.73 | 1.68 |
| 108 | 12.36 | F 54% | 1.41 | 2.85 | 1.57 | 1.94 |
| 109 | 12.50 | F 79% | 1.37 | 1.59 | 1.59 | 1.52 |
| 110 | 12.59 | Mg 54% | 1.58 | 2.08 | 2.05 | 1.90 |
| 111 | 12.61 | F 51% | 1.50 | 2.36 | 1.89 | 1.92 |
| 112 | 12.72 | F 75% | 1.43 | 1.50 | 1.65 | 1.53 |
| 113 | 12.77 | F 56% | 1.44 | 3.11 | 1.64 | 2.07 |
| 114 | 12.85 | F 73% | 1.47 | 1.74 | 1.74 | 1.65 |
| 115 | 13.01 | F 67% | 1.92 | 1.53 | 2.35 | 1.93 |
| 116 | 13.06 | F 63% | 1.99 | 1.27 | 2.12 | 1.80 |
| 117 | 13.26 | F 70% | 1.44 | 0.91 | 1.68 | 1.34 |
| 118 | 13.42 | F 61% | 1.57 | 1.49 | 1.91 | 1.66 |
| 119 | 13.51 | F 68% | 1.75 | 1.56 | 2.01 | 1.78 |
| 120 | 13.57 | F 63% | 1.53 | 1.52 | 1.86 | 1.63 |
| 121 | 13.71 | F 68% | 1.32 | 1.89 | 1.71 | 1.64 |
| 122 | 13.72 | F 69% | 0.87 | 1.72 | 1.17 | 1.25 |
| 123 | 13.78 | F 64% | 1.84 | 2.16 | 2.36 | 2.12 |
| 124 | 13.86 | F 61% | 1.57 | 1.48 | 1.39 | 1.48 |
| 125 | 14.29 | F 54% | 1.93 | 0.83 | 2.07 | 1.61 |
| 126 | 14.39 | F 61% | 2.05 | 0.74 | 2.31 | 1.70 |
| 127 | 14.61 | F 48% | 1.22 | 1.40 | 1.29 | 1.30 |
| 128 | 14.73 | Mg 61% | 1.19 | 1.35 | 1.21 | 1.25 |
| 129 | 14.81 | Mg 73% | 1.11 | 1.12 | 1.08 | 1.11 |
| 130 | 14.95 | O 79% | 1.61 | 0.51 | 1.07 | 1.06 |
| 131 | 15.18 | F 40% | 1.62 | 1.67 | 1.70 | 1.67 |
| 132 | 15.24 | F 66% | 2.04 | 1.73 | 2.24 | 2.00 |
| 133 | 15.32 | F 74% | 2.24 | 1.78 | 2.55 | 2.19 |
| 134 | 15.36 | O 66% | 1.36 | 1.25 | 1.06 | 1.22 |
| 135 | 15.48 | O 39% | 1.24 | 1.57 | 1.34 | 1.38 |
| 136 | 15.52 | Mg 52% | 1.25 | 2.22 | 1.43 | 1.64 |
| 137 | 15.56 | F 39% | 1.02 | 1.70 | 1.18 | 1.30 |
| 138 | 15.61 | F 56% | 1.25 | 1.25 | 1.42 | 1.31 |
| 139 | 15.92 | O 62% | 1.41 | 1.28 | 1.48 | 1.39 |
| 140 | 16.00 | O 44% | 1.35 | 1.46 | 1.47 | 1.43 |
| 141 | 16.11 | F 56% | 1.54 | 1.33 | 1.70 | 1.52 |
| 142 | 16.66 | F 65% | 1.66 | 1.09 | 1.56 | 1.44 |
| 143 | 16.82 | O 85% | 1.05 | 1.12 | 0.99 | 1.06 |
| 144 | 16.93 | O 76% | 0.99 | 1.14 | 1.31 | 1.15 |
| 145 | 17.24 | O 79% | 1.05 | 1.20 | 1.42 | 1.22 |
| 146 | 17.55 | F 53% | 1.63 | 1.13 | 1.42 | 1.39 |
| 147 | 18.16 | F 45% | 1.50 | 1.02 | 1.40 | 1.30 |
| 148 | 18.22 | O 52% | 1.28 | 1.02 | 1.15 | 1.15 |
| 149 | 18.72 | O 93% | 0.78 | 0.72 | 0.31 | 0.60 |
| 150 | 19.04 | O 91% | 1.05 | 1.02 | 0.79 | 0.95 |

Over the whole mesh, with the branches numbered by frequency at each wave vector:

| Branch | Range (THz) | Mean γ | Its standard deviation | Heat capacity at 300 K (k) | Mostly |
| --- | --- | --- | --- | --- | --- |
| 1 | 0.35 to 2.28 | −0.50 | 0.46 | 0.993 | Zn 70% |
| 2 | 0.61 to 2.50 | −0.29 | 0.55 | 0.991 | Zn 69% |
| 3 | 1.04 to 2.62 | −0.17 | 0.62 | 0.989 | Zn 62% |
| 4 | 1.30 to 2.82 | 0.03 | 0.62 | 0.988 | Zn 61% |
| 5 | 1.52 to 2.94 | 0.13 | 0.48 | 0.986 | Zn 59% |
| 6 | 2.08 to 3.06 | −0.06 | 0.37 | 0.984 | Zn 60% |
| 7 | 2.27 to 3.24 | 0.17 | 0.40 | 0.982 | Zn 57% |
| 8 | 2.59 to 3.33 | 0.05 | 0.32 | 0.980 | Zn 61% |
| 9 | 2.68 to 3.58 | 0.08 | 0.38 | 0.978 | Zn 60% |
| 10 | 2.98 to 3.67 | −0.13 | 0.60 | 0.976 | Zn 53% |
| 11 | 3.02 to 3.77 | 0.02 | 0.39 | 0.975 | Zn 51% |
| 12 | 3.08 to 3.94 | −0.02 | 0.31 | 0.973 | Zn 49% |
| 13 | 3.34 to 4.10 | 0.06 | 0.31 | 0.971 | F 42% |
| 14 | 3.46 to 4.14 | −0.03 | 0.30 | 0.970 | F 44% |
| 15 | 3.64 to 4.42 | −0.05 | 0.27 | 0.968 | F 49% |
| 16 | 3.74 to 4.46 | −0.08 | 0.33 | 0.966 | F 49% |
| 17 | 3.80 to 4.52 | 0.02 | 0.25 | 0.965 | F 50% |
| 18 | 3.89 to 4.58 | −0.01 | 0.25 | 0.964 | F 51% |
| 19 | 3.95 to 4.60 | 0.04 | 0.20 | 0.963 | F 54% |
| 20 | 4.05 to 4.62 | 0.09 | 0.21 | 0.962 | F 52% |
| 21 | 4.19 to 4.67 | 0.12 | 0.22 | 0.960 | F 53% |
| 22 | 4.25 to 4.70 | 0.16 | 0.22 | 0.959 | F 50% |
| 23 | 4.29 to 4.73 | 0.19 | 0.21 | 0.957 | F 56% |
| 24 | 4.38 to 4.77 | 0.27 | 0.21 | 0.956 | F 59% |
| 25 | 4.41 to 4.84 | 0.31 | 0.21 | 0.955 | F 59% |
| 26 | 4.59 to 4.88 | 0.31 | 0.21 | 0.953 | F 60% |
| 27 | 4.63 to 4.98 | 0.36 | 0.15 | 0.952 | F 60% |
| 28 | 4.69 to 5.03 | 0.34 | 0.18 | 0.950 | F 60% |
| 29 | 4.77 to 5.10 | 0.36 | 0.19 | 0.949 | F 60% |
| 30 | 4.90 to 5.17 | 0.40 | 0.15 | 0.947 | F 61% |
| 31 | 5.00 to 5.26 | 0.46 | 0.16 | 0.946 | F 59% |
| 32 | 5.06 to 5.37 | 0.55 | 0.24 | 0.944 | F 59% |
| 33 | 5.15 to 5.47 | 0.52 | 0.16 | 0.942 | F 59% |
| 34 | 5.26 to 5.58 | 0.58 | 0.13 | 0.940 | F 59% |
| 35 | 5.32 to 5.63 | 0.56 | 0.17 | 0.939 | F 61% |
| 36 | 5.37 to 5.72 | 0.54 | 0.14 | 0.937 | F 64% |
| 37 | 5.41 to 5.81 | 0.57 | 0.16 | 0.935 | F 65% |
| 38 | 5.46 to 5.90 | 0.59 | 0.20 | 0.933 | F 64% |
| 39 | 5.63 to 6.00 | 0.56 | 0.15 | 0.931 | F 65% |
| 40 | 5.71 to 6.05 | 0.50 | 0.15 | 0.929 | F 67% |
| 41 | 5.77 to 6.13 | 0.44 | 0.18 | 0.928 | F 70% |
| 42 | 5.80 to 6.23 | 0.46 | 0.23 | 0.926 | F 72% |
| 43 | 5.84 to 6.33 | 0.52 | 0.23 | 0.924 | F 71% |
| 44 | 5.95 to 6.44 | 0.46 | 0.23 | 0.923 | F 71% |
| 45 | 5.99 to 6.51 | 0.55 | 0.21 | 0.921 | F 68% |
| 46 | 6.06 to 6.66 | 0.56 | 0.15 | 0.918 | F 69% |
| 47 | 6.14 to 6.74 | 0.60 | 0.22 | 0.917 | F 66% |
| 48 | 6.22 to 6.85 | 0.62 | 0.22 | 0.915 | F 65% |
| 49 | 6.30 to 6.91 | 0.73 | 0.27 | 0.912 | F 65% |
| 50 | 6.39 to 6.99 | 0.79 | 0.20 | 0.910 | F 63% |
| 51 | 6.45 to 7.10 | 0.83 | 0.16 | 0.908 | F 61% |
| 52 | 6.50 to 7.14 | 0.79 | 0.19 | 0.906 | F 62% |
| 53 | 6.58 to 7.27 | 0.78 | 0.13 | 0.903 | F 63% |
| 54 | 6.69 to 7.36 | 0.77 | 0.17 | 0.901 | F 65% |
| 55 | 6.77 to 7.40 | 0.82 | 0.16 | 0.899 | F 64% |
| 56 | 6.86 to 7.44 | 0.86 | 0.19 | 0.897 | F 65% |
| 57 | 6.90 to 7.51 | 0.90 | 0.17 | 0.895 | F 63% |
| 58 | 7.03 to 7.58 | 0.91 | 0.16 | 0.893 | F 62% |
| 59 | 7.11 to 7.66 | 0.96 | 0.14 | 0.891 | F 61% |
| 60 | 7.24 to 7.69 | 0.96 | 0.18 | 0.889 | F 60% |
| 61 | 7.31 to 7.78 | 0.98 | 0.15 | 0.886 | F 59% |
| 62 | 7.46 to 7.82 | 1.03 | 0.14 | 0.884 | F 59% |
| 63 | 7.58 to 7.95 | 1.02 | 0.13 | 0.882 | F 57% |
| 64 | 7.65 to 7.99 | 1.03 | 0.13 | 0.880 | F 56% |
| 65 | 7.73 to 8.07 | 1.04 | 0.13 | 0.877 | F 55% |
| 66 | 7.84 to 8.11 | 1.07 | 0.14 | 0.875 | F 56% |
| 67 | 7.98 to 8.17 | 1.09 | 0.13 | 0.872 | F 57% |
| 68 | 8.03 to 8.26 | 1.07 | 0.16 | 0.869 | F 60% |
| 69 | 8.13 to 8.45 | 1.22 | 0.26 | 0.866 | F 64% |
| 70 | 8.25 to 8.58 | 1.10 | 0.17 | 0.862 | F 61% |
| 71 | 8.35 to 8.71 | 1.13 | 0.15 | 0.858 | F 59% |
| 72 | 8.43 to 8.84 | 1.22 | 0.15 | 0.855 | F 65% |
| 73 | 8.51 to 8.91 | 1.45 | 0.21 | 0.851 | F 71% |
| 74 | 8.60 to 8.98 | 1.45 | 0.15 | 0.848 | F 72% |
| 75 | 8.78 to 9.13 | 1.43 | 0.15 | 0.845 | F 70% |
| 76 | 8.87 to 9.24 | 1.46 | 0.15 | 0.842 | F 73% |
| 77 | 8.93 to 9.37 | 1.46 | 0.14 | 0.839 | F 73% |
| 78 | 8.97 to 9.50 | 1.51 | 0.17 | 0.836 | F 76% |
| 79 | 9.01 to 9.60 | 1.51 | 0.16 | 0.834 | F 78% |
| 80 | 9.03 to 9.72 | 1.52 | 0.18 | 0.831 | F 76% |
| 81 | 9.07 to 9.96 | 1.54 | 0.16 | 0.828 | F 78% |
| 82 | 9.28 to 10.01 | 1.54 | 0.15 | 0.825 | F 77% |
| 83 | 9.36 to 10.11 | 1.58 | 0.15 | 0.822 | F 80% |
| 84 | 9.59 to 10.14 | 1.64 | 0.18 | 0.819 | F 80% |
| 85 | 9.68 to 10.20 | 1.61 | 0.16 | 0.816 | F 78% |
| 86 | 9.84 to 10.29 | 1.53 | 0.18 | 0.812 | F 78% |
| 87 | 9.91 to 10.37 | 1.47 | 0.24 | 0.808 | F 74% |
| 88 | 10.03 to 10.43 | 1.60 | 0.18 | 0.803 | F 78% |
| 89 | 10.12 to 10.70 | 1.61 | 0.23 | 0.799 | F 76% |
| 90 | 10.16 to 10.80 | 1.64 | 0.22 | 0.795 | F 73% |
| 91 | 10.24 to 10.88 | 1.66 | 0.19 | 0.791 | F 72% |
| 92 | 10.34 to 11.02 | 1.59 | 0.15 | 0.788 | F 71% |
| 93 | 10.37 to 11.12 | 1.67 | 0.31 | 0.784 | F 73% |
| 94 | 10.50 to 11.33 | 1.55 | 0.21 | 0.780 | F 67% |
| 95 | 10.72 to 11.47 | 1.72 | 0.17 | 0.775 | F 68% |
| 96 | 10.82 to 11.57 | 1.81 | 0.19 | 0.772 | F 68% |
| 97 | 10.88 to 11.61 | 1.86 | 0.15 | 0.769 | F 66% |
| 98 | 10.92 to 11.74 | 1.80 | 0.15 | 0.766 | F 67% |
| 99 | 10.97 to 11.77 | 1.71 | 0.13 | 0.762 | F 64% |
| 100 | 11.12 to 11.94 | 1.65 | 0.11 | 0.757 | F 65% |
| 101 | 11.25 to 12.15 | 1.71 | 0.14 | 0.751 | F 61% |
| 102 | 11.45 to 12.32 | 1.71 | 0.11 | 0.747 | F 62% |
| 103 | 11.63 to 12.35 | 1.78 | 0.09 | 0.742 | F 62% |
| 104 | 11.69 to 12.40 | 1.75 | 0.12 | 0.738 | F 61% |
| 105 | 11.92 to 12.43 | 1.77 | 0.15 | 0.735 | F 60% |
| 106 | 12.03 to 12.46 | 1.76 | 0.16 | 0.732 | F 60% |
| 107 | 12.14 to 12.53 | 1.85 | 0.12 | 0.728 | F 57% |
| 108 | 12.21 to 12.58 | 1.86 | 0.11 | 0.726 | F 58% |
| 109 | 12.31 to 12.67 | 1.86 | 0.11 | 0.723 | F 58% |
| 110 | 12.49 to 12.74 | 1.81 | 0.11 | 0.719 | F 59% |
| 111 | 12.57 to 12.83 | 1.82 | 0.16 | 0.716 | F 60% |
| 112 | 12.73 to 12.91 | 1.75 | 0.20 | 0.713 | F 59% |
| 113 | 12.80 to 13.09 | 1.86 | 0.16 | 0.708 | F 58% |
| 114 | 12.84 to 13.21 | 1.85 | 0.18 | 0.704 | F 52% |
| 115 | 13.05 to 13.31 | 1.82 | 0.20 | 0.700 | F 50% |
| 116 | 13.10 to 13.43 | 1.77 | 0.19 | 0.696 | F 56% |
| 117 | 13.25 to 13.53 | 1.69 | 0.24 | 0.692 | F 56% |
| 118 | 13.35 to 13.60 | 1.70 | 0.26 | 0.688 | F 58% |
| 119 | 13.40 to 13.70 | 1.69 | 0.22 | 0.684 | F 59% |
| 120 | 13.60 to 13.81 | 1.61 | 0.21 | 0.679 | F 59% |
| 121 | 13.69 to 13.95 | 1.69 | 0.20 | 0.676 | F 58% |
| 122 | 13.73 to 14.10 | 1.67 | 0.20 | 0.672 | F 58% |
| 123 | 13.82 to 14.20 | 1.59 | 0.21 | 0.669 | F 58% |
| 124 | 14.00 to 14.34 | 1.56 | 0.22 | 0.663 | F 54% |
| 125 | 14.09 to 14.41 | 1.57 | 0.17 | 0.658 | F 55% |
| 126 | 14.28 to 14.70 | 1.60 | 0.18 | 0.653 | F 51% |
| 127 | 14.38 to 14.75 | 1.48 | 0.18 | 0.647 | F 51% |
| 128 | 14.59 to 14.85 | 1.52 | 0.22 | 0.642 | F 56% |
| 129 | 14.74 to 15.03 | 1.49 | 0.17 | 0.636 | F 56% |
| 130 | 14.92 to 15.35 | 1.67 | 0.23 | 0.628 | F 58% |
| 131 | 15.05 to 15.46 | 1.68 | 0.19 | 0.624 | F 65% |
| 132 | 15.13 to 15.50 | 1.58 | 0.18 | 0.620 | F 55% |
| 133 | 15.19 to 15.57 | 1.53 | 0.24 | 0.617 | F 49% |
| 134 | 15.25 to 15.68 | 1.41 | 0.19 | 0.614 | F 43% |
| 135 | 15.27 to 15.83 | 1.40 | 0.17 | 0.610 | F 44% |
| 136 | 15.31 to 15.91 | 1.49 | 0.19 | 0.607 | F 49% |
| 137 | 15.38 to 16.04 | 1.43 | 0.18 | 0.603 | F 45% |
| 138 | 15.67 to 16.24 | 1.40 | 0.04 | 0.599 | O 41% |
| 139 | 15.78 to 16.47 | 1.39 | 0.05 | 0.594 | O 39% |
| 140 | 15.87 to 16.65 | 1.37 | 0.08 | 0.588 | F 46% |
| 141 | 16.08 to 16.74 | 1.34 | 0.09 | 0.580 | F 46% |
| 142 | 16.32 to 16.94 | 1.26 | 0.11 | 0.570 | O 49% |
| 143 | 16.49 to 17.07 | 1.23 | 0.08 | 0.565 | O 53% |
| 144 | 16.67 to 17.27 | 1.28 | 0.09 | 0.558 | O 45% |
| 145 | 16.74 to 17.50 | 1.24 | 0.09 | 0.550 | O 47% |
| 146 | 17.08 to 17.93 | 1.20 | 0.08 | 0.541 | O 51% |
| 147 | 17.41 to 18.28 | 1.16 | 0.10 | 0.531 | O 40% |
| 148 | 17.80 to 18.70 | 0.98 | 0.12 | 0.517 | O 68% |
| 149 | 18.32 to 18.91 | 0.74 | 0.10 | 0.500 | O 86% |
| 150 | 18.61 to 19.17 | 0.74 | 0.14 | 0.492 | O 87% |

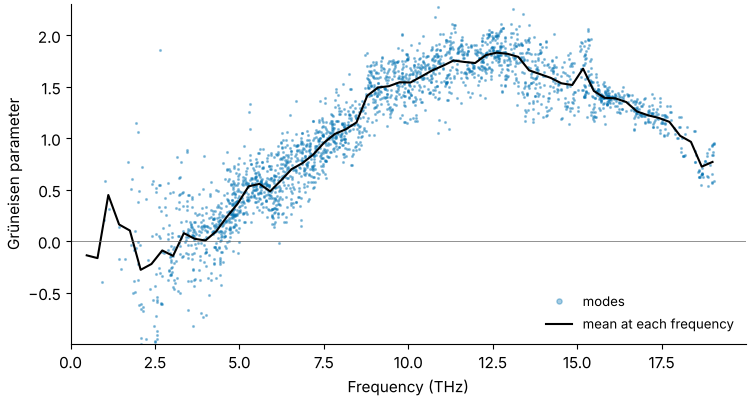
The volume Grüneisen parameters of 2,500 modes of F3 picked at random from the mesh, of which 16 lie outside the plot. A positive one softens as the crystal swells. Modes with a negative one hold 8.4% of the heat capacity at 300 K.

#### Expansion to first order

Warming at a fixed cell builds up a thermal pressure, positive in compression, whose slope with temperature is Σ c·γᵢ/V over the modes, where c is a mode's heat capacity. Letting the cell yield turns that into α = S·Σ c·γ/V. At 300 K, Cv = 2.4404 k per atom and V = 11.072 Å³ per atom, so Cv/V = 3.0432 MPa/K.

| Direction | γ, weighted by heat capacity | Thermal pressure's slope (MPa/K) | α (10⁻⁶/K) |
| --- | --- | --- | --- |
| xx | 0.914 | 2.781 | 9.98 |
| yy | 1.144 | 3.481 | 12.05 |
| zz | 0.845 | 2.571 | 5.02 |
| yz | 0.000 | 0.001 | 0.01 |
| xz | 0.031 | 0.095 | 1.45 |
| xy | −0.001 | −0.002 | −0.05 |

The first three add up to a volume coefficient of 27.0×10⁻⁶/K, and the shears are engineering strains. The tensor's principal values are 4.9, 10.1, 12.0×10⁻⁶/K. Zero-point motion alone swells the static cell by 0.99% in volume. The heat capacity at constant pressure adds T·V·α·C·α, which is 0.0199 k per atom at 300 K.

| T (K) | γ = αBV/Cv | α along a (10⁻⁶/K) | along b | along c | α volume | Volume over the static one (%) | Cp (J/(K mol of atoms)) |
| --- | --- | --- | --- | --- | --- | --- | --- |
| 30 | 0.002 | 0.24 | 0.04 | −0.27 | 0.00 | 0.993 | 0.706 |
| 40 | 0.079 | 0.55 | 0.20 | −0.57 | 0.17 | 0.993 | 1.512 |
| 50 | 0.167 | 0.96 | 0.50 | −0.85 | 0.59 | 0.993 | 2.519 |
| 75 | 0.379 | 2.18 | 1.81 | −1.10 | 2.85 | 0.997 | 5.384 |
| 100 | 0.549 | 3.50 | 3.56 | −0.68 | 6.33 | 1.009 | 8.246 |
| 125 | 0.673 | 4.79 | 5.34 | 0.15 | 10.21 | 1.029 | 10.847 |
| 150 | 0.761 | 5.95 | 6.93 | 1.10 | 13.91 | 1.059 | 13.095 |
| 200 | 0.866 | 7.81 | 9.37 | 2.85 | 19.95 | 1.145 | 16.539 |
| 250 | 0.921 | 9.10 | 10.98 | 4.17 | 24.17 | 1.256 | 18.869 |
| 300 | 0.953 | 9.98 | 12.05 | 5.10 | 27.05 | 1.384 | 20.456 |
| 350 | 0.973 | 10.59 | 12.77 | 5.75 | 29.04 | 1.525 | 21.566 |
| 400 | 0.986 | 11.03 | 13.28 | 6.23 | 30.46 | 1.674 | 22.368 |
| 450 | 0.995 | 11.35 | 13.65 | 6.57 | 31.49 | 1.829 | 22.967 |
| 500 | 1.001 | 11.59 | 13.93 | 6.83 | 32.27 | 1.988 | 23.427 |
| 600 | 1.010 | 11.91 | 14.30 | 7.19 | 33.32 | 2.317 | 24.085 |
| 700 | 1.015 | 12.12 | 14.53 | 7.41 | 33.98 | 2.653 | 24.535 |
| 800 | 1.018 | 12.25 | 14.68 | 7.56 | 34.42 | 2.996 | 24.868 |
| 900 | 1.021 | 12.35 | 14.79 | 7.66 | 34.72 | 3.341 | 25.130 |
| 1000 | 1.022 | 12.42 | 14.87 | 7.74 | 34.94 | 3.690 | 25.346 |

Under 30 K the mesh is too coarse for the few modes that count.

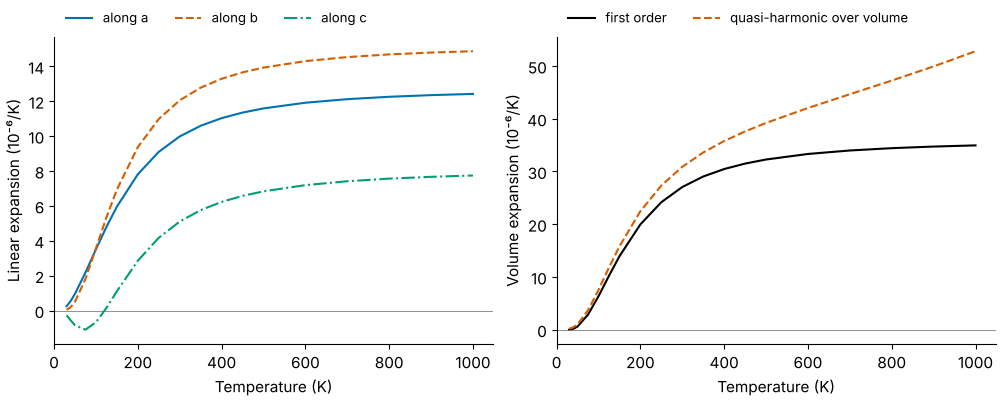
The coefficients of thermal expansion of F3, along the conventional cell's axes to first order (left) and of its volume (right). The quasi-harmonic curve ends where its least free energy leaves the volumes in the fit, or at 1,000 K.

#### The quasi-harmonic approximation over volume

At each of these volumes the cell's shape and the atoms were relaxed in the static potential, and the phonons were calculated again. Energies are in meV per atom, the static one being measured from the static minimum.

| Change (%) | Volume (Å³/atom) | Static energy | Static pressure (GPa) | Lowest mode (THz) | Mean (THz) | Phonons' free energy at 0 K | 300 K | 600 K | 900 K | In the fit |
| --- | --- | --- | --- | --- | --- | --- | --- | --- | --- | --- |
| −3.5 | 10.684 | 4.82 | 4.108 | 0.34 | 9.835 | 61.01 | 33.83 | −53.86 | −179.16 | yes |
| −2.0 | 10.850 | 1.53 | 2.259 | 0.36 | 9.654 | 59.89 | 32.35 | −56.29 | −182.64 | yes |
| −1.0 | 10.961 | 0.38 | 1.101 | 0.35 | 9.533 | 59.14 | 31.34 | −57.96 | −185.05 | yes |
| 0.0 | 11.072 | 0.00 | 0.000 | 0.35 | 9.414 | 58.40 | 30.31 | −59.68 | −187.52 | yes |
| 1.0 | 11.182 | 0.36 | −1.044 | 0.35 | 9.296 | 57.67 | 29.28 | −61.41 | −190.02 | yes |
| 2.0 | 11.293 | 1.43 | −2.035 | 0.36 | 9.179 | 56.94 | 28.24 | −63.17 | −192.56 | yes |
| 3.5 | 11.459 | 4.27 | −3.422 | 0.36 | 9.007 | 55.87 | 26.67 | −65.86 | −196.46 | yes |
| 5.0 | 11.625 | 8.49 | −4.699 | 0.36 | 8.839 | 54.83 | 25.08 | −68.59 | −200.43 | yes |
| 7.0 | 11.847 | 16.07 | −6.245 | 0.35 | 8.620 | 53.47 | 22.93 | −72.35 | −205.91 | yes |
| 9.5 | 12.123 | 28.35 | −7.925 | 0.35 | 8.353 | 51.82 | 20.07 | −77.42 | −213.34 | yes |

The static energy is fitted by a third-order Birch–Murnaghan curve, which gives the calculated pressures within 0.03 GPa, and the phonons' free energy by a parabola, which misses it at 300 K by at most 0.041 meV per atom. Their sum F is least at the equilibrium volume. There B = V·∂²F/∂V², α = (∂s/∂V)/B with s the entropy, and Cp = Cv + T·V·B·α².

| T (K) | Volume (Å³/atom) | B (GPa) | α volume (10⁻⁶/K) | The same to first order | Cp (J/(K mol of atoms)) |
| --- | --- | --- | --- | --- | --- |
| 0 | 11.1825 | 103.8 | 0.0 | 0.0 | 0.000 |
| 50 | 11.1825 | 103.7 | 1.0 | 0.6 | 2.538 |
| 75 | 11.1832 | 103.5 | 3.7 | 2.9 | 5.450 |
| 100 | 11.1846 | 103.2 | 7.5 | 6.3 | 8.360 |
| 125 | 11.1875 | 102.8 | 11.8 | 10.2 | 10.996 |
| 150 | 11.1915 | 102.3 | 15.8 | 13.9 | 13.264 |
| 200 | 11.2023 | 101.2 | 22.5 | 20.0 | 16.719 |
| 250 | 11.2163 | 100.0 | 27.3 | 24.2 | 19.046 |
| 300 | 11.2325 | 98.8 | 30.9 | 27.0 | 20.628 |
| 350 | 11.2508 | 97.4 | 33.6 | 29.0 | 21.738 |
| 400 | 11.2703 | 96.1 | 35.8 | 30.5 | 22.545 |
| 450 | 11.2908 | 94.8 | 37.6 | 31.5 | 23.153 |
| 500 | 11.3127 | 93.4 | 39.2 | 32.3 | 23.628 |
| 600 | 11.3588 | 90.6 | 42.0 | 33.3 | 24.332 |
| 700 | 11.4081 | 87.7 | 44.6 | 34.0 | 24.850 |
| 800 | 11.4606 | 84.7 | 47.2 | 34.4 | 25.275 |
| 900 | 11.5164 | 81.7 | 49.9 | 34.7 | 25.655 |
| 1000 | 11.5758 | 78.5 | 52.8 | 34.9 | 26.021 |

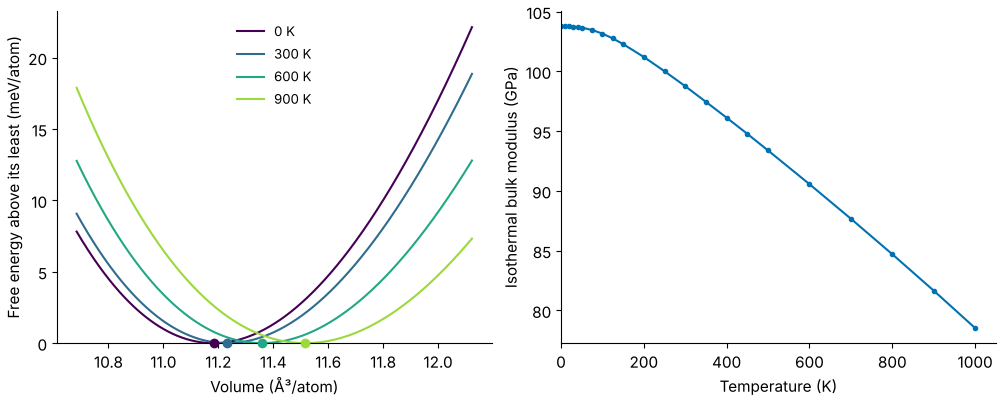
The fitted quasi-harmonic free energy of F3 against volume, each curve measured from its own lowest value, with a dot on each minimum that lies inside the range (left). The bulk modulus is the curvature at the minimum (right).

#### Error bars

The first-order calculation was repeated with a supercell of 1550 atoms, a mesh of 10×6×2 and strains of ±1.0%. Its lowest mode is 0.53 THz. At 300 K the two runs give the following.

| Run | α along a (10⁻⁶/K) | along b | along c | α volume | γ = αBV/Cv | Static B (GPa) | Cp (J/(K mol of atoms)) | Entropy (J/(K mol of atoms)) |
| --- | --- | --- | --- | --- | --- | --- | --- | --- |
| Main | 9.98 | 12.05 | 5.10 | 27.05 | 0.95 | 107.22 | 20.46 | 20.54 |
| Repeated | 10.01 | 11.98 | 5.22 | 27.12 | 0.96 | 107.21 | 20.46 | 20.54 |

The fit over volume was repeated without an outer volume.

| Fit | B (GPa) | α volume (10⁻⁶/K) |
| --- | --- | --- |
| All volumes | 98.76 | 30.88 |
| Without the smallest | 98.90 | 30.74 |
| Without the largest | 99.20 | 30.67 |

| Value | Source | Arithmetic | Change |
| --- | --- | --- | --- |
| Volume expansion, first order (10⁻⁶/K) | supercell, mesh and strain | 27.12 − 27.05 | 0.07 |
| Volume expansion, first order (10⁻⁶/K) | the two theories | 30.88 − 27.05 | 3.83 |
| Volume expansion, quasi-harmonic over volume (10⁻⁶/K) | the two theories | 27.05 − 30.88 | −3.83 |
| Volume expansion, quasi-harmonic over volume (10⁻⁶/K) | the fit's range | 30.67 − 30.88 | −0.21 |
| Grüneisen parameter, αBV/Cv | supercell, mesh and strain | 0.96 − 0.95 | 0.01 |
| Grüneisen parameter, αBV/Cv | the two theories | 3.83 × 0.0352, which is BV/Cv in 10⁶ K | 0.13 |
| Cp (J/(K mol of atoms)) | supercell, mesh and strain | 20.46 − 20.46 | 0.00 |
| Cp (J/(K mol of atoms)) | the expansion's bar | 2 × 3.83/27.05 × 0.17, which is Cp − Cv | 0.05 |
| Vibrational entropy (J/(K mol of atoms)) | supercell, mesh and strain | 20.54 − 20.54 | 0.00 |
| Static bulk modulus (GPa) | supercell, mesh and strain | 107.21 − 107.22 | −0.01 |
| Bulk modulus, quasi-harmonic over volume (GPa) | the fit's range | 99.20 − 98.76 | 0.44 |

A value's bar is the root of the sum of the squares of its changes, and at least one in the last place that is printed.

### The polymorph's values

| At 300 K | Value | Error bar | The bar covers |
| --- | --- | --- | --- |
| Volume expansion, first order (10⁻⁶/K) | 27.0 | ±3.8 | supercell, mesh and strain; the two theories |
| Volume expansion, quasi-harmonic over volume (10⁻⁶/K) | 30.9 | ±3.8 | the two theories; the fit's range |
| Grüneisen parameter, αBV/Cv | 0.95 | ±0.13 | supercell, mesh and strain; the two theories |
| Cp (J/(K mol of atoms)) | 20.46 | ±0.05 | supercell, mesh and strain; the expansion's bar |
| Vibrational entropy (J/(K mol of atoms)) | 20.54 | ±0.01 | supercell, mesh and strain |
| Static bulk modulus (GPa) | 107.2 | ±0.1 | supercell, mesh and strain |
| Bulk modulus, quasi-harmonic over volume (GPa) | 98.8 | ±0.4 | the fit's range |
| Cp (J/(g K)) | 0.751 | ±0.002 | supercell, mesh and strain; the expansion's bar |
| Debye temperature of the hot limit, from the mean square frequency (K) | 643 | not calculated | nothing |

The linear expansion of F3 at 300 K, to first order and in 10⁻⁶/K, is:

| Run | Along a | Along b | Along c | Least principal value | Middle | Greatest |
| --- | --- | --- | --- | --- | --- | --- |
| Main | 10.0 | 12.0 | 5.1 | 4.9 | 10.1 | 12.0 |
| Repeated with other settings | 10.0 | 12.0 | 5.2 | 5.0 | 10.1 | 12.0 |

No bar covers anharmonicity beyond the quasi-harmonic level or the functional's error. No separate long-range electric term is added to the phonons, so the splitting of longitudinal from transverse optical modes is missing at Γ and rough near it. Values above room temperature assume that the phase survives.

## Thermal conductivity of the lattice of polymorph F3

The phonons here are calculated in the learned interatomic potential that was used for the structure search.

Phonons carry heat in two ways. Each mode travels as a particle until it is scattered, which gives κ = Σ c·v·v·τ/V from its heat capacity c, group velocity v and lifetime τ. Where branches lie closer together than their widths, heat also passes between them like a wave. That second part, the coherence, comes from the terms of the Green–Kubo formula that join two different branches at one wave vector, each weighted by a Lorentzian of their difference in frequency with the sum of their widths. It is negligible in simple crystals, but its share grows with temperature, and it can dominate in large or soft cells. Both need the modes' widths, and so the cubic part of the energy.

Polymorph F3's values are those of ordering F3-1 (P1, 50 atoms) alone. It stands for 98% of the weight at 300 K, which is its own and that of any other orderings that weren't calculated and are assigned to it. It is periodic, so disorder among the sites isn't included.

### Polymorph F3

The structure (50 atoms in the primitive cell) is at rest in the potential, and its harmonic constants come from a supercell of 3400 atoms.

#### How anharmonic it is

Six supercells were drawn at each temperature from the harmonic phonons' own distribution of displacements, with zero-point motion and without modes under 0.3 THz. The measure is the rms of the force that the harmonic constants miss, over the rms of the whole force. The test's supercell is smaller than the phonons', and has harmonic constants of its own. Perturbation theory is taken here to be rough where that passes 0.4.

| T (K) | All atoms | O | F | Mg | Zn |
| --- | --- | --- | --- | --- | --- |
| 100 | 0.208 | 0.179 | 0.206 | 0.220 | 0.224 |
| 300 | 0.259 | 0.220 | 0.258 | 0.257 | 0.286 |
| 600 | 0.348 | 0.285 | 0.342 | 0.361 | 0.380 |

#### Third-order force constants

Each atom of the primitive cell was moved by ±0.03 Å along each axis, together with each atom within 4.95 Å of it, in a supercell of 300 atoms. That took 83,736 supercells. From the force F on a third atom, Φ = −[F(+,+) − F(+,−) − F(−,+) + F(−,−)]/(4h²), where h is the step. The constants were kept for the 51,366 ordered sets of three atoms, the first in the primitive cell, that all lie within that range of one another. They should not depend on the order of the three, and averaging over the orders changed them by 0.74%. They should also sum to zero over any one atom, since moving the whole crystal costs nothing. The cut-off breaks that rule slightly, and restoring it changed them by 0.59%.

#### Widths

A mode decays into two others, or merges with one, at a rate given by the golden rule, and its width is that rate over 2π. The sum runs over a mesh of 144 wave vectors, of which 74 are distinct, with tetrahedra for the conservation of energy. Natural isotopes add a width that doesn't depend on temperature. Widths here are full widths in THz, and a lifetime is τ = 1/(2π × width). These are the optical modes at Γ. The rule fails for a mode that is wider than its frequency, and overstates the isotopes' width in a flat branch. No separate long-range electric term is added to the phonons, so the splitting of longitudinal from transverse optical modes is missing at Γ and rough near it.

| Mode | THz | Width at 100 K | 300 K | 600 K | From isotopes | Lifetime at 300 K (ps) |
| --- | --- | --- | --- | --- | --- | --- |
| 4 | 1.57 | 0.0016 | 0.0093 | 0.0208 | 0.0000 | 17.0 |
| 5 | 1.77 | 0.0031 | 0.0184 | 0.0405 | 0.0001 | 8.64 |
| 6 | 1.84 | 0.0076 | 0.0417 | 0.0917 | 0.0001 | 3.81 |
| 7 | 2.31 | 0.0043 | 0.0300 | 0.0686 | 0.0002 | 5.28 |
| 8 | 2.73 | 0.0086 | 0.0495 | 0.1087 | 0.0013 | 3.13 |
| 9 | 2.82 | 0.0109 | 0.0576 | 0.1259 | 0.0010 | 2.72 |
| 10 | 2.94 | 0.0044 | 0.0274 | 0.0608 | 0.0003 | 5.75 |
| 11 | 3.00 | 0.0040 | 0.0259 | 0.0583 | 0.0011 | 5.88 |
| 12 | 3.16 | 0.0074 | 0.0423 | 0.0927 | 0.0012 | 3.65 |
| 13 | 3.31 | 0.0065 | 0.0434 | 0.0974 | 0.0006 | 3.62 |
| 14 | 3.46 | 0.0053 | 0.0314 | 0.0702 | 0.0010 | 4.91 |
| 15 | 3.63 | 0.0107 | 0.0627 | 0.1382 | 0.0007 | 2.51 |
| 16 | 3.77 | 0.0171 | 0.0912 | 0.1996 | 0.0009 | 1.73 |
| 17 | 3.79 | 0.0076 | 0.0540 | 0.1233 | 0.0005 | 2.92 |
| 18 | 3.84 | 0.0124 | 0.0715 | 0.1561 | 0.0028 | 2.14 |
| 19 | 3.92 | 0.0116 | 0.0654 | 0.1424 | 0.0027 | 2.34 |
| 20 | 4.07 | 0.0188 | 0.0909 | 0.1937 | 0.0016 | 1.72 |
| 21 | 4.16 | 0.0095 | 0.0545 | 0.1203 | 0.0016 | 2.83 |
| 22 | 4.34 | 0.0177 | 0.0824 | 0.1759 | 0.0018 | 1.89 |
| 23 | 4.36 | 0.0164 | 0.0898 | 0.1958 | 0.0024 | 1.73 |
| 24 | 4.56 | 0.0197 | 0.0858 | 0.1819 | 0.0036 | 1.78 |
| 25 | 4.61 | 0.0108 | 0.0612 | 0.1348 | 0.0014 | 2.54 |
| 26 | 4.69 | 0.0234 | 0.1132 | 0.2427 | 0.0037 | 1.36 |
| 27 | 4.84 | 0.0236 | 0.1072 | 0.2278 | 0.0017 | 1.46 |
| 28 | 5.03 | 0.0135 | 0.0650 | 0.1402 | 0.0016 | 2.39 |
| 29 | 5.08 | 0.0096 | 0.0506 | 0.1105 | 0.0008 | 3.10 |
| 30 | 5.20 | 0.0184 | 0.0798 | 0.1696 | 0.0016 | 1.95 |
| 31 | 5.24 | 0.0164 | 0.0758 | 0.1622 | 0.0014 | 2.06 |
| 32 | 5.31 | 0.0465 | 0.1836 | 0.3842 | 0.0020 | 0.857 |
| 33 | 5.42 | 0.0491 | 0.1975 | 0.4147 | 0.0010 | 0.802 |
| 34 | 5.52 | 0.0118 | 0.0594 | 0.1291 | 0.0005 | 2.66 |
| 35 | 5.63 | 0.0135 | 0.0668 | 0.1454 | 0.0012 | 2.34 |
| 36 | 5.76 | 0.0182 | 0.0800 | 0.1712 | 0.0014 | 1.96 |
| 37 | 5.81 | 0.0096 | 0.0526 | 0.1155 | 0.0005 | 3.00 |
| 38 | 5.91 | 0.0200 | 0.0887 | 0.1902 | 0.0020 | 1.76 |
| 39 | 5.98 | 0.0156 | 0.0809 | 0.1768 | 0.0009 | 1.95 |
| 40 | 6.08 | 0.0107 | 0.0672 | 0.1510 | 0.0006 | 2.35 |
| 41 | 6.09 | 0.0082 | 0.0550 | 0.1243 | 0.0001 | 2.89 |
| 42 | 6.16 | 0.0168 | 0.0730 | 0.1564 | 0.0015 | 2.14 |
| 43 | 6.19 | 0.0072 | 0.0495 | 0.1125 | 0.0004 | 3.19 |
| 44 | 6.25 | 0.0099 | 0.0554 | 0.1226 | 0.0005 | 2.85 |
| 45 | 6.28 | 0.0066 | 0.0431 | 0.0972 | 0.0001 | 3.68 |
| 46 | 6.33 | 0.0178 | 0.0868 | 0.1877 | 0.0009 | 1.81 |
| 47 | 6.39 | 0.0106 | 0.0593 | 0.1303 | 0.0003 | 2.67 |
| 48 | 6.56 | 0.0190 | 0.0907 | 0.1971 | 0.0043 | 1.67 |
| 49 | 6.64 | 0.0304 | 0.1173 | 0.2471 | 0.0017 | 1.34 |
| 50 | 6.73 | 0.0320 | 0.1246 | 0.2629 | 0.0017 | 1.26 |
| 51 | 6.83 | 0.0195 | 0.0931 | 0.2019 | 0.0014 | 1.69 |
| 52 | 7.01 | 0.0255 | 0.1208 | 0.2632 | 0.0044 | 1.27 |
| 53 | 7.11 | 0.0173 | 0.0825 | 0.1795 | 0.0031 | 1.86 |
| 54 | 7.22 | 0.0471 | 0.2072 | 0.4447 | 0.0010 | 0.764 |
| 55 | 7.28 | 0.0237 | 0.1000 | 0.2147 | 0.0048 | 1.52 |
| 56 | 7.35 | 0.0160 | 0.0814 | 0.1789 | 0.0026 | 1.89 |
| 57 | 7.39 | 0.0258 | 0.0976 | 0.2064 | 0.0037 | 1.57 |
| 58 | 7.46 | 0.0345 | 0.1380 | 0.2937 | 0.0033 | 1.13 |
| 59 | 7.50 | 0.0285 | 0.1154 | 0.2462 | 0.0033 | 1.34 |
| 60 | 7.57 | 0.0223 | 0.1059 | 0.2309 | 0.0047 | 1.44 |
| 61 | 7.57 | 0.0519 | 0.1897 | 0.3986 | 0.0031 | 0.825 |
| 62 | 7.64 | 0.0307 | 0.1215 | 0.2585 | 0.0036 | 1.27 |
| 63 | 7.70 | 0.0150 | 0.0706 | 0.1531 | 0.0037 | 2.14 |
| 64 | 7.74 | 0.0390 | 0.1400 | 0.2932 | 0.0056 | 1.09 |
| 65 | 7.77 | 0.0189 | 0.0938 | 0.2052 | 0.0053 | 1.61 |
| 66 | 7.87 | 0.0581 | 0.1875 | 0.3856 | 0.0022 | 0.839 |
| 67 | 7.98 | 0.0869 | 0.2670 | 0.5451 | 0.0019 | 0.592 |
| 68 | 8.01 | 0.0432 | 0.1460 | 0.3039 | 0.0112 | 1.01 |
| 69 | 8.26 | 0.0366 | 0.1276 | 0.2661 | 0.0007 | 1.24 |
| 70 | 8.28 | 0.0476 | 0.1759 | 0.3703 | 0.0017 | 0.896 |
| 71 | 8.51 | 0.0530 | 0.1758 | 0.3648 | 0.0014 | 0.898 |
| 72 | 8.69 | 0.0286 | 0.0998 | 0.2080 | 0.0030 | 1.55 |
| 73 | 8.69 | 0.0375 | 0.1626 | 0.3500 | 0.0008 | 0.974 |
| 74 | 8.76 | 0.0393 | 0.1601 | 0.3413 | 0.0004 | 0.991 |
| 75 | 8.80 | 0.0466 | 0.1818 | 0.3861 | 0.0006 | 0.873 |
| 76 | 8.87 | 0.0703 | 0.2332 | 0.4821 | 0.0012 | 0.679 |
| 77 | 8.91 | 0.0471 | 0.1745 | 0.3683 | 0.0006 | 0.909 |
| 78 | 8.97 | 0.0458 | 0.1629 | 0.3416 | 0.0020 | 0.965 |
| 79 | 8.98 | 0.0462 | 0.1519 | 0.3143 | 0.0046 | 1.02 |
| 80 | 9.02 | 0.0277 | 0.1225 | 0.2640 | 0.0001 | 1.30 |
| 81 | 9.11 | 0.0449 | 0.1483 | 0.3065 | 0.0029 | 1.05 |
| 82 | 9.25 | 0.0641 | 0.2169 | 0.4501 | 0.0015 | 0.729 |
| 83 | 9.49 | 0.0711 | 0.2420 | 0.5026 | 0.0009 | 0.655 |
| 84 | 9.86 | 0.0730 | 0.2386 | 0.4932 | 0.0006 | 0.665 |
| 85 | 9.94 | 0.0681 | 0.2139 | 0.4400 | 0.0011 | 0.740 |
| 86 | 10.28 | 0.0803 | 0.2292 | 0.4639 | 0.0021 | 0.688 |
| 87 | 10.41 | 0.1072 | 0.3086 | 0.6249 | 0.0009 | 0.514 |
| 88 | 10.41 | 0.0854 | 0.2414 | 0.4875 | 0.0020 | 0.654 |
| 89 | 10.67 | 0.0611 | 0.1812 | 0.3682 | 0.0014 | 0.872 |
| 90 | 10.74 | 0.0569 | 0.1796 | 0.3688 | 0.0049 | 0.863 |
| 91 | 10.87 | 0.1002 | 0.2893 | 0.5860 | 0.0037 | 0.543 |
| 92 | 10.94 | 0.0537 | 0.1618 | 0.3299 | 0.0069 | 0.943 |
| 93 | 10.99 | 0.0981 | 0.2720 | 0.5477 | 0.0037 | 0.577 |
| 94 | 11.08 | 0.0599 | 0.1700 | 0.3433 | 0.0100 | 0.884 |
| 95 | 11.27 | 0.0651 | 0.1957 | 0.3995 | 0.0087 | 0.778 |
| 96 | 11.33 | 0.0554 | 0.1857 | 0.3862 | 0.0080 | 0.822 |
| 97 | 11.35 | 0.0547 | 0.1864 | 0.3884 | 0.0072 | 0.822 |
| 98 | 11.50 | 0.0699 | 0.1975 | 0.3985 | 0.0079 | 0.775 |
| 99 | 11.57 | 0.0790 | 0.2368 | 0.4831 | 0.0049 | 0.658 |
| 100 | 11.68 | 0.1152 | 0.2960 | 0.5875 | 0.0019 | 0.534 |
| 101 | 11.81 | 0.0916 | 0.2343 | 0.4645 | 0.0053 | 0.664 |
| 102 | 12.02 | 0.0996 | 0.2552 | 0.5065 | 0.0042 | 0.614 |
| 103 | 12.10 | 0.0658 | 0.1753 | 0.3506 | 0.0108 | 0.855 |
| 104 | 12.14 | 0.0798 | 0.2010 | 0.3980 | 0.0152 | 0.736 |
| 105 | 12.23 | 0.0937 | 0.2358 | 0.4665 | 0.0066 | 0.657 |
| 106 | 12.28 | 0.1087 | 0.2680 | 0.5281 | 0.0057 | 0.581 |
| 107 | 12.33 | 0.1104 | 0.2688 | 0.5284 | 0.0067 | 0.578 |
| 108 | 12.36 | 0.0714 | 0.1777 | 0.3510 | 0.0280 | 0.774 |
| 109 | 12.50 | 0.0934 | 0.2215 | 0.4334 | 0.0034 | 0.708 |
| 110 | 12.59 | 0.0748 | 0.1839 | 0.3625 | 0.0153 | 0.799 |
| 111 | 12.61 | 0.0833 | 0.1983 | 0.3885 | 0.0242 | 0.715 |
| 112 | 12.72 | 0.1014 | 0.2382 | 0.4655 | 0.0030 | 0.660 |
| 113 | 12.77 | 0.0723 | 0.1717 | 0.3358 | 0.0193 | 0.833 |
| 114 | 12.85 | 0.0961 | 0.2214 | 0.4309 | 0.0095 | 0.689 |
| 115 | 13.01 | 0.1043 | 0.2521 | 0.4957 | 0.0044 | 0.621 |
| 116 | 13.06 | 0.1199 | 0.2743 | 0.5332 | 0.0088 | 0.562 |
| 117 | 13.26 | 0.1062 | 0.2406 | 0.4662 | 0.0068 | 0.643 |
| 118 | 13.42 | 0.1540 | 0.3419 | 0.6607 | 0.0039 | 0.460 |
| 119 | 13.51 | 0.1188 | 0.2706 | 0.5252 | 0.0028 | 0.582 |
| 120 | 13.57 | 0.1938 | 0.4432 | 0.8619 | 0.0041 | 0.356 |
| 121 | 13.71 | 0.1109 | 0.2500 | 0.4841 | 0.0055 | 0.623 |
| 122 | 13.72 | 0.1262 | 0.2721 | 0.5221 | 0.0174 | 0.550 |
| 123 | 13.78 | 0.1155 | 0.2707 | 0.5287 | 0.0083 | 0.570 |
| 124 | 13.86 | 0.1636 | 0.3589 | 0.6923 | 0.0054 | 0.437 |
| 125 | 14.29 | 0.1118 | 0.2262 | 0.4282 | 0.0150 | 0.660 |
| 126 | 14.39 | 0.1128 | 0.2379 | 0.4540 | 0.0054 | 0.654 |
| 127 | 14.61 | 0.2102 | 0.4359 | 0.8298 | 0.0041 | 0.362 |
| 128 | 14.73 | 0.1453 | 0.2878 | 0.5424 | 0.0275 | 0.505 |
| 129 | 14.81 | 0.1362 | 0.2627 | 0.4922 | 0.0204 | 0.562 |
| 130 | 14.95 | 0.0892 | 0.2291 | 0.4555 | 0.0040 | 0.683 |
| 131 | 15.18 | 0.1920 | 0.3779 | 0.7116 | 0.0153 | 0.405 |
| 132 | 15.24 | 0.2327 | 0.4441 | 0.8298 | 0.0103 | 0.350 |
| 133 | 15.32 | 0.2003 | 0.3786 | 0.7056 | 0.0093 | 0.410 |
| 134 | 15.36 | 0.1176 | 0.2591 | 0.4995 | 0.0092 | 0.593 |
| 135 | 15.48 | 0.1950 | 0.3860 | 0.7268 | 0.0108 | 0.401 |
| 136 | 15.52 | 0.2594 | 0.4817 | 0.8943 | 0.0168 | 0.319 |
| 137 | 15.56 | 0.2058 | 0.3954 | 0.7404 | 0.0134 | 0.389 |
| 138 | 15.61 | 0.1527 | 0.3015 | 0.5674 | 0.0026 | 0.523 |
| 139 | 15.92 | 0.1491 | 0.2887 | 0.5422 | 0.0088 | 0.535 |
| 140 | 16.00 | 0.2152 | 0.4236 | 0.7961 | 0.0049 | 0.371 |
| 141 | 16.11 | 0.2493 | 0.4783 | 0.8936 | 0.0029 | 0.331 |
| 142 | 16.66 | 0.2705 | 0.4963 | 0.9168 | 0.0023 | 0.319 |
| 143 | 16.82 | 0.0473 | 0.0986 | 0.1871 | 0.0055 | 1.53 |
| 144 | 16.93 | 0.1493 | 0.2767 | 0.5126 | 0.0086 | 0.558 |
| 145 | 17.24 | 0.2235 | 0.3984 | 0.7312 | 0.0056 | 0.394 |
| 146 | 17.55 | 0.3607 | 0.6411 | 1.1740 | 0.0034 | 0.247 |
| 147 | 18.16 | 0.4146 | 0.7115 | 1.2920 | 0.0031 | 0.223 |
| 148 | 18.22 | 0.2727 | 0.4859 | 0.8888 | 0.0017 | 0.326 |
| 149 | 18.72 | 0.0708 | 0.1331 | 0.2455 | 0.0185 | 1.05 |
| 150 | 19.04 | 0.1142 | 0.2182 | 0.4034 | 0.0049 | 0.713 |

Over the whole mesh at 300 K, with the branches numbered by frequency and the means weighted by heat capacity:

| Branch | Mean THz | Heat capacity (kJ/(m³ K)) | Mean speed (km/s) | Mean width (THz) | Particle conductivity (mW/(m K)) |
| --- | --- | --- | --- | --- | --- |
| 1 | 1.81 | 24.6 | 1.488 | 0.0286 | 578.1 |
| 2 | 1.99 | 24.5 | 1.570 | 0.0295 | 326.7 |
| 3 | 2.26 | 24.5 | 1.455 | 0.0421 | 340.3 |
| 4 | 2.39 | 24.6 | 1.309 | 0.0465 | 157.5 |
| 5 | 2.57 | 24.6 | 1.301 | 0.0515 | 149.3 |
| 6 | 2.77 | 24.5 | 1.109 | 0.0479 | 99.5 |
| 7 | 2.91 | 24.5 | 1.034 | 0.0511 | 60.0 |
| 8 | 3.08 | 24.4 | 0.879 | 0.0491 | 39.9 |
| 9 | 3.22 | 24.4 | 0.957 | 0.0533 | 43.0 |
| 10 | 3.34 | 24.4 | 0.775 | 0.0499 | 23.7 |
| 11 | 3.45 | 24.3 | 0.904 | 0.0518 | 27.4 |
| 12 | 3.57 | 24.3 | 0.867 | 0.0478 | 32.7 |
| 13 | 3.69 | 24.2 | 1.041 | 0.0539 | 38.7 |
| 14 | 3.80 | 24.2 | 0.794 | 0.0501 | 23.5 |
| 15 | 3.92 | 24.1 | 0.777 | 0.0522 | 20.7 |
| 16 | 4.00 | 24.1 | 0.843 | 0.0559 | 25.8 |
| 17 | 4.09 | 24.1 | 0.779 | 0.0543 | 18.3 |
| 18 | 4.16 | 24.0 | 0.715 | 0.0543 | 15.7 |
| 19 | 4.22 | 24.0 | 0.646 | 0.0544 | 14.6 |
| 20 | 4.29 | 24.0 | 0.727 | 0.0582 | 15.6 |
| 21 | 4.38 | 23.9 | 0.597 | 0.0597 | 11.0 |
| 22 | 4.46 | 23.9 | 0.619 | 0.0639 | 11.6 |
| 23 | 4.53 | 23.9 | 0.596 | 0.0631 | 9.7 |
| 24 | 4.60 | 23.8 | 0.587 | 0.0640 | 9.7 |
| 25 | 4.68 | 23.8 | 0.574 | 0.0689 | 9.4 |
| 26 | 4.76 | 23.8 | 0.568 | 0.0704 | 9.1 |
| 27 | 4.83 | 23.7 | 0.577 | 0.0708 | 7.7 |
| 28 | 4.91 | 23.7 | 0.635 | 0.0714 | 12.9 |
| 29 | 4.97 | 23.7 | 0.595 | 0.0733 | 8.7 |
| 30 | 5.05 | 23.6 | 0.651 | 0.0734 | 12.5 |
| 31 | 5.13 | 23.6 | 0.549 | 0.0804 | 6.5 |
| 32 | 5.22 | 23.5 | 0.645 | 0.0821 | 8.9 |
| 33 | 5.29 | 23.5 | 0.709 | 0.0784 | 10.8 |
| 34 | 5.39 | 23.5 | 0.741 | 0.0907 | 11.5 |
| 35 | 5.47 | 23.4 | 0.582 | 0.0800 | 6.9 |
| 36 | 5.55 | 23.4 | 0.616 | 0.0826 | 7.9 |
| 37 | 5.63 | 23.3 | 0.674 | 0.0829 | 10.6 |
| 38 | 5.71 | 23.3 | 0.521 | 0.0906 | 5.2 |
| 39 | 5.80 | 23.2 | 0.680 | 0.0854 | 10.5 |
| 40 | 5.88 | 23.2 | 0.643 | 0.0849 | 9.7 |
| 41 | 5.94 | 23.1 | 0.608 | 0.0773 | 9.4 |
| 42 | 6.02 | 23.1 | 0.595 | 0.0813 | 7.9 |
| 43 | 6.10 | 23.1 | 0.747 | 0.0794 | 11.7 |
| 44 | 6.17 | 23.0 | 0.778 | 0.0810 | 13.2 |
| 45 | 6.26 | 23.0 | 0.699 | 0.0913 | 9.0 |
| 46 | 6.34 | 22.9 | 0.553 | 0.0883 | 5.6 |
| 47 | 6.42 | 22.9 | 0.728 | 0.0939 | 10.8 |
| 48 | 6.50 | 22.8 | 0.742 | 0.1009 | 11.2 |
| 49 | 6.58 | 22.8 | 0.743 | 0.1120 | 11.3 |
| 50 | 6.65 | 22.7 | 0.751 | 0.1126 | 8.8 |
| 51 | 6.76 | 22.6 | 0.699 | 0.1177 | 9.4 |
| 52 | 6.84 | 22.6 | 0.738 | 0.1219 | 8.7 |
| 53 | 6.94 | 22.5 | 0.800 | 0.1194 | 7.7 |
| 54 | 7.03 | 22.5 | 0.819 | 0.1163 | 10.7 |
| 55 | 7.10 | 22.4 | 0.827 | 0.1219 | 9.4 |
| 56 | 7.18 | 22.4 | 0.858 | 0.1240 | 12.5 |
| 57 | 7.25 | 22.3 | 0.854 | 0.1311 | 12.0 |
| 58 | 7.33 | 22.3 | 0.722 | 0.1439 | 8.7 |
| 59 | 7.41 | 22.2 | 0.769 | 0.1401 | 7.2 |
| 60 | 7.49 | 22.2 | 0.624 | 0.1433 | 4.3 |
| 61 | 7.57 | 22.1 | 0.703 | 0.1459 | 5.4 |
| 62 | 7.65 | 22.0 | 0.583 | 0.1605 | 3.5 |
| 63 | 7.72 | 22.0 | 0.591 | 0.1471 | 3.7 |
| 64 | 7.80 | 21.9 | 0.598 | 0.1485 | 3.6 |
| 65 | 7.88 | 21.9 | 0.565 | 0.1513 | 4.4 |
| 66 | 7.97 | 21.8 | 0.546 | 0.1795 | 2.4 |
| 67 | 8.06 | 21.8 | 0.506 | 0.1609 | 2.4 |
| 68 | 8.16 | 21.7 | 0.633 | 0.1658 | 4.8 |
| 69 | 8.28 | 21.6 | 0.665 | 0.1975 | 7.7 |
| 70 | 8.41 | 21.5 | 0.796 | 0.1659 | 6.3 |
| 71 | 8.54 | 21.4 | 0.821 | 0.1605 | 7.2 |
| 72 | 8.65 | 21.3 | 0.752 | 0.1780 | 6.6 |
| 73 | 8.76 | 21.2 | 0.637 | 0.1732 | 4.6 |
| 74 | 8.85 | 21.2 | 0.538 | 0.1837 | 2.7 |
| 75 | 8.95 | 21.1 | 0.731 | 0.1847 | 4.9 |
| 76 | 9.05 | 21.0 | 0.788 | 0.1860 | 5.9 |
| 77 | 9.16 | 20.9 | 0.944 | 0.1813 | 10.1 |
| 78 | 9.25 | 20.8 | 0.714 | 0.1821 | 5.7 |
| 79 | 9.31 | 20.8 | 0.743 | 0.1675 | 6.3 |
| 80 | 9.40 | 20.7 | 0.900 | 0.1544 | 9.7 |
| 81 | 9.49 | 20.7 | 0.863 | 0.1767 | 7.4 |
| 82 | 9.58 | 20.6 | 0.826 | 0.1769 | 7.1 |
| 83 | 9.67 | 20.5 | 0.665 | 0.1882 | 4.5 |
| 84 | 9.78 | 20.4 | 0.736 | 0.1764 | 6.3 |
| 85 | 9.86 | 20.4 | 0.864 | 0.1823 | 8.0 |
| 86 | 9.98 | 20.3 | 0.842 | 0.1861 | 7.7 |
| 87 | 10.10 | 20.2 | 0.640 | 0.2048 | 3.1 |
| 88 | 10.24 | 20.0 | 0.525 | 0.1997 | 2.0 |
| 89 | 10.37 | 19.9 | 0.685 | 0.2145 | 2.8 |
| 90 | 10.50 | 19.8 | 0.885 | 0.2142 | 5.4 |
| 91 | 10.60 | 19.7 | 0.654 | 0.2209 | 2.8 |
| 92 | 10.70 | 19.6 | 0.740 | 0.2131 | 3.8 |
| 93 | 10.79 | 19.6 | 0.784 | 0.2044 | 4.0 |
| 94 | 10.92 | 19.5 | 0.812 | 0.2067 | 4.6 |
| 95 | 11.05 | 19.3 | 0.742 | 0.2308 | 3.4 |
| 96 | 11.15 | 19.3 | 0.674 | 0.2143 | 3.0 |
| 97 | 11.23 | 19.2 | 0.645 | 0.2147 | 2.6 |
| 98 | 11.33 | 19.1 | 0.885 | 0.2229 | 4.4 |
| 99 | 11.43 | 19.0 | 0.884 | 0.2318 | 4.1 |
| 100 | 11.58 | 18.9 | 0.806 | 0.2666 | 3.1 |
| 101 | 11.75 | 18.7 | 0.812 | 0.2629 | 3.0 |
| 102 | 11.87 | 18.6 | 0.836 | 0.2745 | 3.1 |
| 103 | 12.01 | 18.5 | 0.679 | 0.2362 | 2.3 |
| 104 | 12.11 | 18.4 | 0.601 | 0.2312 | 1.9 |
| 105 | 12.19 | 18.3 | 0.598 | 0.2388 | 1.8 |
| 106 | 12.29 | 18.2 | 0.512 | 0.2430 | 1.5 |
| 107 | 12.37 | 18.2 | 0.502 | 0.2465 | 1.2 |
| 108 | 12.45 | 18.1 | 0.432 | 0.2398 | 1.1 |
| 109 | 12.54 | 18.0 | 0.512 | 0.2627 | 1.3 |
| 110 | 12.64 | 17.9 | 0.425 | 0.2769 | 1.1 |
| 111 | 12.72 | 17.9 | 0.427 | 0.2914 | 1.1 |
| 112 | 12.81 | 17.8 | 0.306 | 0.2818 | 0.5 |
| 113 | 12.95 | 17.6 | 0.442 | 0.3040 | 0.8 |
| 114 | 13.06 | 17.6 | 0.458 | 0.2999 | 0.8 |
| 115 | 13.16 | 17.5 | 0.403 | 0.3015 | 0.7 |
| 116 | 13.26 | 17.4 | 0.411 | 0.3014 | 0.7 |
| 117 | 13.38 | 17.3 | 0.408 | 0.3178 | 0.7 |
| 118 | 13.48 | 17.2 | 0.402 | 0.3374 | 0.6 |
| 119 | 13.59 | 17.1 | 0.648 | 0.3190 | 1.9 |
| 120 | 13.72 | 16.9 | 0.431 | 0.3295 | 0.7 |
| 121 | 13.82 | 16.9 | 0.504 | 0.2829 | 1.1 |
| 122 | 13.92 | 16.8 | 0.507 | 0.3011 | 1.0 |
| 123 | 14.02 | 16.7 | 0.527 | 0.3062 | 1.0 |
| 124 | 14.16 | 16.5 | 0.555 | 0.3086 | 1.2 |
| 125 | 14.29 | 16.4 | 0.583 | 0.3187 | 1.3 |
| 126 | 14.44 | 16.3 | 0.594 | 0.3377 | 1.2 |
| 127 | 14.60 | 16.1 | 0.535 | 0.3493 | 1.0 |
| 128 | 14.74 | 16.0 | 0.457 | 0.3653 | 0.7 |
| 129 | 14.89 | 15.9 | 0.457 | 0.3983 | 0.6 |
| 130 | 15.11 | 15.7 | 0.520 | 0.3377 | 1.1 |
| 131 | 15.21 | 15.6 | 0.424 | 0.3517 | 0.7 |
| 132 | 15.33 | 15.5 | 0.490 | 0.3214 | 0.9 |
| 133 | 15.41 | 15.4 | 0.504 | 0.3297 | 0.9 |
| 134 | 15.49 | 15.3 | 0.533 | 0.2903 | 1.2 |
| 135 | 15.59 | 15.2 | 0.642 | 0.3197 | 1.4 |
| 136 | 15.67 | 15.1 | 0.654 | 0.3490 | 1.4 |
| 137 | 15.78 | 15.0 | 0.679 | 0.3619 | 1.6 |
| 138 | 15.91 | 14.9 | 0.715 | 0.3712 | 1.6 |
| 139 | 16.04 | 14.8 | 0.577 | 0.3575 | 1.1 |
| 140 | 16.19 | 14.7 | 0.886 | 0.4051 | 2.0 |
| 141 | 16.41 | 14.5 | 0.855 | 0.4190 | 1.9 |
| 142 | 16.69 | 14.2 | 0.601 | 0.3564 | 1.0 |
| 143 | 16.83 | 14.1 | 0.643 | 0.3725 | 1.2 |
| 144 | 17.02 | 13.9 | 0.748 | 0.3985 | 1.4 |
| 145 | 17.22 | 13.7 | 0.749 | 0.4163 | 1.3 |
| 146 | 17.49 | 13.5 | 1.163 | 0.3922 | 5.8 |
| 147 | 17.77 | 13.2 | 1.439 | 0.4593 | 6.0 |
| 148 | 18.16 | 12.9 | 1.052 | 0.3396 | 3.2 |
| 149 | 18.64 | 12.5 | 0.591 | 0.2195 | 1.5 |
| 150 | 18.87 | 12.3 | 0.433 | 0.2245 | 0.7 |

The heat capacity comes to 3.04 MJ/(m³ K), and the last column to 2.70 W/(m K). The mean mode moves at 0.72 km/s and has a width of 0.17 THz, against a mean spacing between branches of 19.17/150 = 0.13 THz. Weighted by the particle conductivity, the median speed is 2.57 km/s, the median lifetime 6.1 ps and the median mean free path 16 nm.

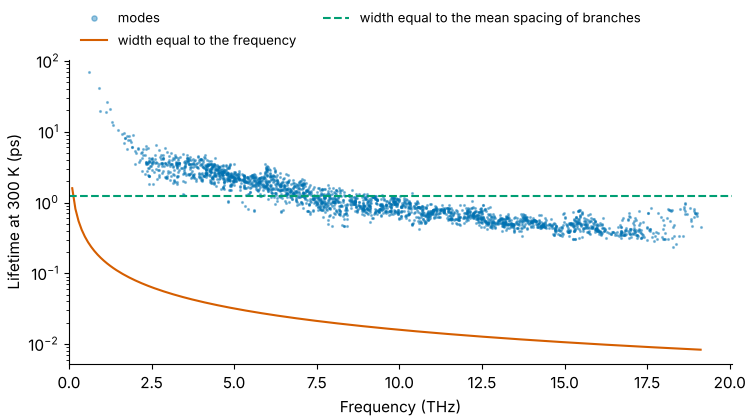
The lifetimes at 300 K of 2,500 modes of F3, picked at random from the mesh's distinct wave vectors. Modes below the dashed line overlap their neighbours, as do some above it where branches crowd. Below the solid line a mode would hardly oscillate, and none of those drawn lies there.

#### The conductivity

Conductivities are in W/(m K). x, y and z are the Cartesian axes in which the conventional cell's unit vectors are a = (−1.000, 0.000, 0.000), b = (0.000, −1.000, 0.000), c = (0.022, 0.080, 0.997).

| T (K) | xx | yy | zz | yz | xz | xy | Mean as particles | Mean between branches | Mean in total | Width ÷ frequency, capped at 100%, mean by heat capacity |
| --- | --- | --- | --- | --- | --- | --- | --- | --- | --- | --- |
| 50 | 40.586 | 45.074 | 48.931 | −2.684 | −0.365 | −0.170 | 44.818 | 0.046 | 44.864 | 0.1% |
| 100 | 11.139 | 14.327 | 11.623 | −0.523 | −0.080 | −0.005 | 12.030 | 0.333 | 12.363 | 0.4% |
| 150 | 6.349 | 9.010 | 6.087 | −0.241 | −0.043 | 0.004 | 6.454 | 0.694 | 7.149 | 0.8% |
| 200 | 4.690 | 7.085 | 4.272 | −0.150 | −0.032 | 0.003 | 4.385 | 0.963 | 5.349 | 1.1% |
| 300 | 3.425 | 5.464 | 2.993 | −0.086 | −0.025 | 0.001 | 2.703 | 1.258 | 3.961 | 1.8% |
| 400 | 2.889 | 4.675 | 2.512 | −0.061 | −0.023 | 0.001 | 1.972 | 1.387 | 3.359 | 2.4% |
| 500 | 2.578 | 4.175 | 2.258 | −0.047 | −0.022 | 0.000 | 1.558 | 1.446 | 3.004 | 3.1% |
| 600 | 2.369 | 3.818 | 2.099 | −0.039 | −0.021 | 0.000 | 1.290 | 1.472 | 2.762 | 3.7% |
| 750 | 2.152 | 3.431 | 1.945 | −0.031 | −0.021 | −0.001 | 1.026 | 1.483 | 2.509 | 4.7% |
| 900 | 2.001 | 3.150 | 1.841 | −0.026 | −0.021 | −0.001 | 0.853 | 1.477 | 2.330 | 5.6% |

At 300 K the principal values are 2.99, 3.43 and 5.47, and the terms between branches give 32% of the mean. From 300 to 600 K the mean goes as T to the power −0.52, where particles with a classical heat capacity would give −1. The value at 50 K hangs on few modes, and is the least sure.

With the heat capacity C, the mean conductivity gives the diffusivity κ/C, which sets how fast a change of temperature spreads, and the effusivity √(κC), which sets how much heat a surface takes up.

| T (K) | κ (W/(m K)) | C (MJ/(m³ K)) | Diffusivity (mm²/s) | Effusivity (W √s/(m² K)) |
| --- | --- | --- | --- | --- |
| 100 | 12.4 | 1.24 | 10.0 | 3910 |
| 300 | 3.96 | 3.04 | 1.30 | 3470 |
| 600 | 2.76 | 3.54 | 0.781 | 3130 |

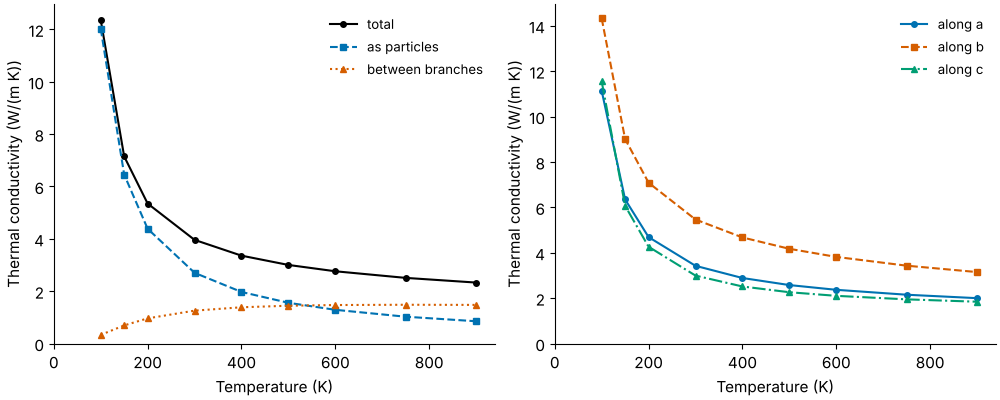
The lattice's thermal conductivity of F3, from the first run (on a mesh, with Lorentzian lines), as the mean over directions with its two parts (left), and in total along the conventional cell's axes (right).

#### Which phonons carry it

| Frequency (THz) | Particle conductivity at 300 K (mW/(m K)) |
| --- | --- |
| 0.00 to 0.96 | 408.4 |
| 0.96 to 1.91 | 855.4 |
| 1.91 to 2.87 | 448.7 |
| 2.87 to 3.82 | 219.1 |
| 3.82 to 4.78 | 178.2 |
| 4.78 to 5.74 | 111.9 |
| 5.74 to 6.69 | 122.1 |
| 6.69 to 7.65 | 93.5 |
| 7.65 to 8.60 | 44.0 |
| 8.60 to 9.56 | 65.3 |
| 9.56 to 10.52 | 45.6 |
| 10.52 to 11.47 | 33.7 |
| 11.47 to 12.43 | 18.6 |
| 12.43 to 13.39 | 8.1 |
| 13.39 to 14.34 | 9.0 |
| 14.34 to 15.30 | 5.7 |
| 15.30 to 16.25 | 11.5 |
| 16.25 to 17.21 | 6.1 |
| 17.21 to 18.17 | 11.3 |
| 18.17 to 19.12 | 6.7 |

| Mean free path up to (nm) | Share of the particle conductivity |
| --- | --- |
| 0.24 | 0.3% |
| 0.48 | 1.7% |
| 0.96 | 6.2% |
| 1.9 | 14.8% |
| 3.9 | 27.1% |
| 7.7 | 37.8% |
| 15 | 49.1% |
| 31 | 59.9% |
| 62 | 73.8% |
| 124 | 87.1% |

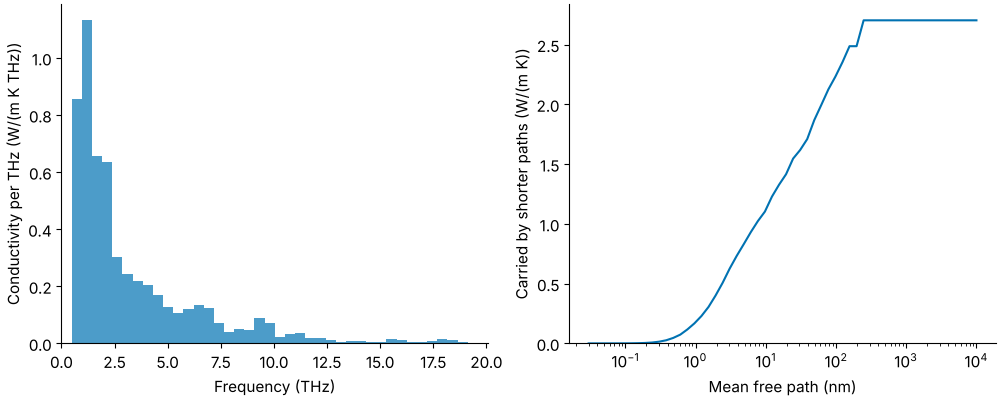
Which phonons of F3 carry the particle part of the conductivity at 300 K, by frequency (left) and accumulated over mean free path (right). Half of it comes from under 2.0 THz, and half from paths shorter than 16 nm.

Walls a distance L apart add a rate of about v/L to each mode. This is the mean conductivity with them, taking the terms between branches as unchanged, beside that of an isotopically pure crystal.

| T (K) | Large crystal | L = 10 nm | L = 30 nm | L = 100 nm | L = 1,000 nm | No isotopes |
| --- | --- | --- | --- | --- | --- | --- |
| 100 | 12.4 | 1.96 | 3.37 | 5.49 | 9.89 | 12.9 |
| 300 | 3.96 | 2.43 | 2.88 | 3.34 | 3.85 | 3.99 |
| 600 | 2.76 | 2.21 | 2.41 | 2.59 | 2.74 | 2.77 |

#### Convergence

At 300 K, as means over directions in W/(m K):

| Run | Wave vectors | Range of the constants (Å) | As particles | Between branches | Total |
| --- | --- | --- | --- | --- | --- |
| Main | 144 | 4.95 | 2.703 | 1.258 | 3.961 |
| Coarser mesh | 30 | 4.95 | 2.248 | 1.210 | 3.459 |
| Coarser mesh and shorter range | 30 | 4.06 | 2.051 | 1.219 | 3.270 |

The runs' differences give an error bar on the mean at 300 K. Where the finer mesh gives more, what a mesh misses is taken to go as its spacing.

| Source | Arithmetic | Change (W/(m K)) |
| --- | --- | --- |
| Mesh, carried on to an endless one | (3.961 − 3.459)/(∛(144/30) − 1) | 0.731 |
| Range of the constants | 3.270 − 3.459 | −0.189 |

The root of the sum of their squares is 0.755 W/(m K).

A finite mesh misses the longest sound waves, and relaxation times treat collisions that keep the crystal momentum as if they resisted the flow. Both tend to make the value too low, and leaving out four-phonon scattering and defects makes it too high.

### The polymorph's values

At 300 K the mean is 4.0 ± 0.8 W/(m K). That bar is the mean's alone, and covers the mesh and the range of the third-order constants, but those constants weren't tested against DFT for F3. It doesn't cover the harmonic supercell's size, four-phonon scattering, the shift of frequencies with temperature or defects, which may matter more.

At 300 K F3 conducts 3.43, 5.46 and 2.99 W/(m K) along its conventional axes a, b and c. Half of its particle part comes from mean free paths under 16 nm, and grains of 30 nm would bring the mean down to 2.88 W/(m K).

Along the cell's longest repeat F3 conducts 2.99 W/(m K) at 300 K on the main mesh, and 1.78 on the coarser one. The main mesh is fine along that line and coarse across it, which can overstate the sound waves that run that way. So that value and the anisotropy aren't converged. In F3 a coarser mesh changes the value at 300 K by −13%, so it isn't converged to better than that. No separate long-range electric term is added to the phonons, so the splitting of longitudinal from transverse optical modes is missing at Γ and rough near it. The values are for a perfect crystal, and assume that the phase survives at each temperature.

## Powder patterns and thermal motion of polymorph F3

DFT here is VASP in r²SCAN+rVV10.

The phonons here are calculated in the learned interatomic potential that was used for the structure search.

A powder pattern is how a laboratory would recognise the phase. The lines' places follow from the cell by Bragg's law, λ = 2d sin θ, and their strengths from the structure factor F = Σ f·exp(−2π² g·U·g)·exp(2πi g·r), summed over the atoms. Here g is the reciprocal vector of length 1/d, r an atom's place, U its tensor of mean square displacements, and f its scattering strength. For X-rays f starts at the atomic number and falls with sin θ/λ, and for neutrons it's a fixed length, which doesn't grow with the atomic number. Both come from standard tables for neutral, natural atoms. The wavelength is set to λ = 1.5406 Å (copper Kα₁) throughout.

Polymorph F3's values are those of ordering F3-1 (P1, 50 atoms) alone. It stands for 98% of the weight at 300 K, which is its own and that of any other orderings that weren't calculated and are assigned to it. It is periodic, so disorder among the sites isn't included.

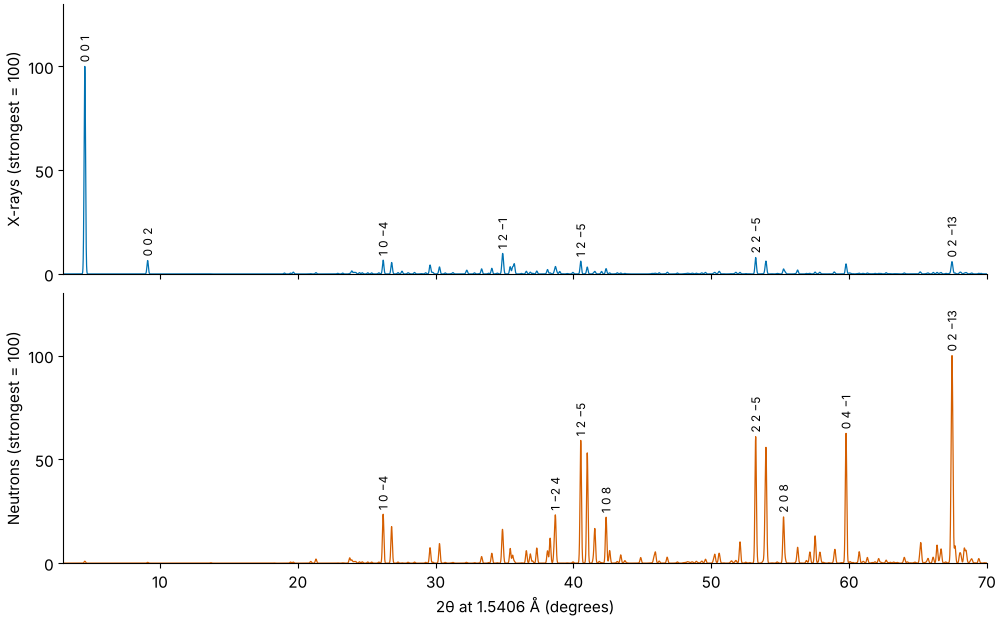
The calculated powder pattern of F3, for X-rays (top) and neutrons (bottom). Lines are given a full width of 0.12°, and some strong peaks are labelled, in the conventional cell of F3, by the reflection that adds the most at their top.

### Polymorph F3

DFT's static cell, in P1, has a = 4.639, b = 6.148 and c = 19.398 Å, with α = 94.5°, β = 91.3° and γ = 90.0°. The thermal strain comes from the learned potential's phonons in twelve strained cells. To first order it is the elastic compliance times Σ E·γ/V, where E is a mode's energy with its zero-point part, γ its Grüneisen tensor and V the volume. At 300 K that gives 0.48%, 0.56% and 0.35% along a, b and c. The cell then has a = 4.661, b = 6.183 and c = 19.465 Å, with α = 94.6°, β = 91.3° and γ = 90.0°, which is 1.4% larger in volume. The fractional coordinates are left as DFT's.

#### Thermal motion

An atom of mass m has U = Σ E·e·e*/(m·ω²), averaged over the mesh's wave vectors and summed over the branches, where E is a mode's energy with its zero-point part and e the atom's part of its eigenvector. These come from the learned potential's harmonic phonons, on a mesh of 12×10×2. A finite mesh misses a little of the longest waves' motion. At 300 K the distinct sites have the following, in Å², with B = 8π²U for the mean.

| Element and Wyckoff letter | x | y | z | Least U | Middle | Greatest | Mean U | B |
| --- | --- | --- | --- | --- | --- | --- | --- | --- |
| O a | 0.9385 | 0.1153 | 0.5256 | 0.0061 | 0.0067 | 0.0078 | 0.0068 | 0.54 |
| O a | 0.4628 | 0.8352 | 0.4333 | 0.0059 | 0.0063 | 0.0075 | 0.0065 | 0.52 |
| O a | 0.9953 | 0.6175 | 0.5342 | 0.0061 | 0.0071 | 0.0083 | 0.0071 | 0.56 |
| O a | 0.4625 | 0.3494 | 0.4333 | 0.0060 | 0.0062 | 0.0074 | 0.0065 | 0.52 |
| F a | 0.4609 | 0.8792 | 0.5882 | 0.0074 | 0.0115 | 0.0173 | 0.0121 | 0.95 |
| F a | 0.0096 | 0.0789 | 0.3790 | 0.0065 | 0.0086 | 0.0131 | 0.0094 | 0.74 |
| F a | 0.9564 | 0.7993 | 0.2646 | 0.0059 | 0.0069 | 0.0130 | 0.0086 | 0.68 |
| F a | 0.9272 | 0.7425 | 0.0324 | 0.0056 | 0.0068 | 0.0124 | 0.0083 | 0.65 |
| F a | 0.5196 | 0.2198 | 0.9417 | 0.0056 | 0.0067 | 0.0125 | 0.0083 | 0.65 |
| F a | 0.9088 | 0.1837 | 0.7976 | 0.0059 | 0.0076 | 0.0136 | 0.0090 | 0.71 |
| F a | 0.4718 | 0.0590 | 0.2997 | 0.0060 | 0.0078 | 0.0148 | 0.0095 | 0.75 |
| F a | 0.0377 | 0.0216 | 0.1493 | 0.0056 | 0.0068 | 0.0126 | 0.0083 | 0.66 |
| F a | 0.0173 | 0.9617 | 0.9147 | 0.0055 | 0.0069 | 0.0127 | 0.0084 | 0.66 |
| F a | 0.9556 | 0.9028 | 0.6709 | 0.0067 | 0.0087 | 0.0128 | 0.0094 | 0.74 |
| F a | 0.4609 | 0.3832 | 0.5883 | 0.0074 | 0.0117 | 0.0172 | 0.0121 | 0.95 |
| F a | 0.5384 | 0.7796 | 0.1775 | 0.0057 | 0.0070 | 0.0128 | 0.0085 | 0.67 |
| F a | 0.4307 | 0.9989 | 0.0590 | 0.0055 | 0.0068 | 0.0126 | 0.0083 | 0.66 |
| F a | 0.5201 | 0.1604 | 0.7046 | 0.0069 | 0.0071 | 0.0085 | 0.0075 | 0.59 |
| F a | 0.5197 | 0.7195 | 0.9415 | 0.0056 | 0.0068 | 0.0126 | 0.0083 | 0.66 |
| F a | 0.9890 | 0.5797 | 0.3823 | 0.0073 | 0.0097 | 0.0123 | 0.0098 | 0.77 |
| F a | 0.9562 | 0.3014 | 0.2646 | 0.0059 | 0.0069 | 0.0130 | 0.0086 | 0.68 |
| F a | 0.9280 | 0.2422 | 0.0321 | 0.0056 | 0.0068 | 0.0125 | 0.0083 | 0.66 |
| F a | 0.4107 | 0.9417 | 0.8248 | 0.0057 | 0.0068 | 0.0129 | 0.0084 | 0.67 |
| F a | 0.9116 | 0.6830 | 0.7950 | 0.0060 | 0.0070 | 0.0132 | 0.0087 | 0.69 |
| F a | 0.4625 | 0.5581 | 0.2956 | 0.0059 | 0.0075 | 0.0144 | 0.0093 | 0.73 |
| F a | 0.0380 | 0.5214 | 0.1488 | 0.0055 | 0.0067 | 0.0126 | 0.0083 | 0.65 |
| F a | 0.0174 | 0.4642 | 0.9147 | 0.0056 | 0.0069 | 0.0127 | 0.0084 | 0.66 |
| F a | 0.9555 | 0.4015 | 0.6709 | 0.0066 | 0.0089 | 0.0126 | 0.0094 | 0.74 |
| F a | 0.4778 | 0.6619 | 0.7103 | 0.0066 | 0.0074 | 0.0122 | 0.0088 | 0.69 |
| F a | 0.5384 | 0.2775 | 0.1775 | 0.0057 | 0.0070 | 0.0128 | 0.0085 | 0.67 |
| F a | 0.4317 | 0.4991 | 0.0593 | 0.0055 | 0.0068 | 0.0127 | 0.0083 | 0.66 |
| F a | 0.4107 | 0.4393 | 0.8247 | 0.0057 | 0.0068 | 0.0129 | 0.0084 | 0.67 |
| Mg a | 0.2346 | 0.7606 | 0.1043 | 0.0049 | 0.0058 | 0.0069 | 0.0059 | 0.46 |
| Mg a | 0.2128 | 0.2017 | 0.8695 | 0.0049 | 0.0059 | 0.0070 | 0.0060 | 0.47 |
| Mg a | 0.7473 | 0.0397 | 0.2221 | 0.0050 | 0.0060 | 0.0072 | 0.0061 | 0.48 |
| Mg a | 0.7238 | 0.9808 | 0.9867 | 0.0049 | 0.0057 | 0.0070 | 0.0059 | 0.46 |
| Mg a | 0.7000 | 0.9216 | 0.7522 | 0.0052 | 0.0063 | 0.0080 | 0.0065 | 0.51 |
| Mg a | 0.2347 | 0.2600 | 0.1042 | 0.0049 | 0.0058 | 0.0069 | 0.0059 | 0.46 |
| Mg a | 0.2140 | 0.7015 | 0.8689 | 0.0049 | 0.0060 | 0.0071 | 0.0060 | 0.47 |
| Mg a | 0.7474 | 0.5395 | 0.2210 | 0.0050 | 0.0059 | 0.0071 | 0.0060 | 0.48 |
| Mg a | 0.7240 | 0.4811 | 0.9867 | 0.0049 | 0.0057 | 0.0070 | 0.0059 | 0.46 |
| Mg a | 0.7000 | 0.4231 | 0.7521 | 0.0052 | 0.0063 | 0.0080 | 0.0065 | 0.51 |
| Zn a | 0.2517 | 0.8137 | 0.3425 | 0.0057 | 0.0061 | 0.0080 | 0.0066 | 0.52 |
| Zn a | 0.1929 | 0.8715 | 0.5075 | 0.0064 | 0.0072 | 0.0092 | 0.0076 | 0.60 |
| Zn a | 0.7427 | 0.1379 | 0.6148 | 0.0054 | 0.0080 | 0.0083 | 0.0072 | 0.57 |
| Zn a | 0.6878 | 0.0948 | 0.4430 | 0.0060 | 0.0062 | 0.0100 | 0.0074 | 0.59 |
| Zn a | 0.2518 | 0.3258 | 0.3424 | 0.0056 | 0.0062 | 0.0080 | 0.0066 | 0.52 |
| Zn a | 0.1930 | 0.3500 | 0.5075 | 0.0065 | 0.0072 | 0.0091 | 0.0076 | 0.60 |
| Zn a | 0.7029 | 0.5992 | 0.4617 | 0.0057 | 0.0062 | 0.0115 | 0.0078 | 0.62 |
| Zn a | 0.1829 | 0.6428 | 0.6331 | 0.0063 | 0.0075 | 0.0079 | 0.0072 | 0.57 |

| T (K) | Mean U of O | Mean U of F | Mean U of Mg | Mean U of Zn |
| --- | --- | --- | --- | --- |
| 0 | 0.0027 | 0.0036 | 0.0025 | 0.0018 |
| 100 | 0.0036 | 0.0044 | 0.0031 | 0.0029 |
| 200 | 0.0051 | 0.0065 | 0.0044 | 0.0050 |
| 300 | 0.0068 | 0.0089 | 0.0061 | 0.0073 |
| 400 | 0.0086 | 0.0115 | 0.0078 | 0.0096 |
| 600 | 0.0124 | 0.0168 | 0.0113 | 0.0142 |
| 900 | 0.0183 | 0.0249 | 0.0168 | 0.0212 |

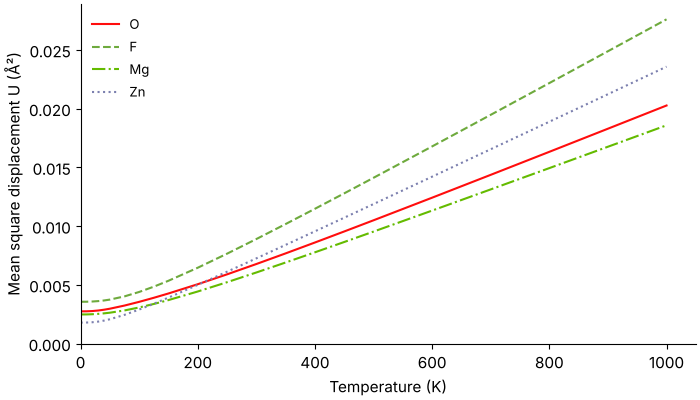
The harmonic mean square displacement along one direction in F3, averaged over directions and over each element's atoms. What remains at 0 K is zero-point motion.

#### The strongest X-ray line, worked through

For 0 0 1, d = 19.3989 Å, so 2θ = 4.55° and sin θ/λ = 0.0258 per Å. Each element's sum is over its atoms in the calculated cell of 50, and holds their phases and thermal factors.

| Element | f (electrons) | Sum, real part | Imaginary part |
| --- | --- | --- | --- |
| O | 7.94 | −3.790 | 0.440 |
| F | 8.95 | 5.533 | −0.375 |
| Mg | 11.85 | 5.321 | −0.445 |
| Zn | 29.83 | −6.421 | 0.764 |

Adding f times each sum gives |F| = 110.5 electrons. The line's strength is |F|² times the number of equivalent reflections, 2, times the Lorentz and polarisation factor (1 + cos²2θ)/(sin²θ·cos θ) = 1265.4. Neutrons have the same form without the factor 1 + cos²2θ.

#### Lines

From 2θ = 3.1° to 70°, 140 distinct reflections reach 1% of the strongest for X-rays or for neutrons. Reflections that overlap are listed apart.

| h k l | d (Å) | 2θ (°) | Equivalents | X-ray F (electrons) | X-ray strength (strongest = 100) | Neutron F (fm) | Neutron strength (strongest = 100) |
| --- | --- | --- | --- | --- | --- | --- | --- |
| 0 0 1 | 19.3989 | 4.55 | 2 | 110.5 | 100.0 | 2.8 | 1.5 |
| 0 0 2 | 9.6994 | 9.11 | 2 | 56.4 | 6.5 | 3.5 | 0.6 |
| 1 0 −2 | 4.2379 | 20.95 | 2 | 20.3 | 0.2 | 11.9 | 1.3 |
| 1 0 2 | 4.1634 | 21.32 | 2 | 41.3 | 0.6 | 18.6 | 3.2 |
| 1 0 3 | 3.7403 | 23.77 | 2 | 26.2 | 0.2 | 23.4 | 4.1 |
| 1 −1 0 | 3.7202 | 23.90 | 2 | 53.6 | 0.8 | 13.5 | 1.3 |
| 1 1 0 | 3.7136 | 23.94 | 2 | 53.1 | 0.8 | 13.6 | 1.4 |
| 1 1 −1 | 3.6927 | 24.08 | 2 | 51.6 | 0.7 | 12.9 | 1.2 |
| 1 −1 1 | 3.6739 | 24.21 | 2 | 50.2 | 0.7 | 13.1 | 1.2 |
| −1 1 1 | 3.6336 | 24.48 | 2 | 48.6 | 0.6 | 12.1 | 1.0 |
| 1 1 1 | 3.6038 | 24.68 | 2 | 46.6 | 0.6 | 12.1 | 1.0 |
| 1 0 −4 | 3.3989 | 26.20 | 2 | 162.6 | 6.2 | 77.6 | 37.1 |
| 1 0 4 | 3.3226 | 26.81 | 2 | 152.6 | 5.2 | 68.6 | 27.7 |
| 0 0 6 | 3.2331 | 27.57 | 2 | 79.6 | 1.3 | 6.8 | 0.3 |
| 1 0 −5 | 3.0155 | 29.60 | 2 | 152.3 | 4.2 | 49.3 | 11.9 |
| 1 0 5 | 2.9488 | 30.29 | 2 | 140.4 | 3.4 | 56.7 | 15.1 |
| 0 0 7 | 2.7713 | 32.28 | 2 | 98.1 | 1.4 | 6.1 | 0.2 |
| 1 0 −6 | 2.6851 | 33.34 | 2 | 132.8 | 2.5 | 36.0 | 5.1 |
| 1 0 6 | 2.6285 | 34.08 | 2 | 143.0 | 2.7 | 45.1 | 7.6 |
| 1 −2 0 | 2.5725 | 34.85 | 2 | 162.0 | 3.3 | 55.5 | 11.1 |
| 1 2 −1 | 2.5724 | 34.85 | 2 | 161.4 | 3.3 | 55.3 | 11.0 |
| 1 −2 1 | 2.5682 | 34.91 | 2 | 141.2 | 2.5 | 31.1 | 3.5 |
| 1 2 0 | 2.5682 | 34.91 | 2 | 141.7 | 2.5 | 31.3 | 3.5 |
| −1 2 1 | 2.5325 | 35.42 | 2 | 119.7 | 1.8 | 40.3 | 5.7 |
| 1 2 −2 | 2.5324 | 35.42 | 2 | 119.3 | 1.7 | 40.2 | 5.6 |
| 1 −2 2 | 2.5203 | 35.59 | 2 | 109.6 | 1.5 | 28.8 | 2.9 |
| 1 2 1 | 2.5203 | 35.59 | 2 | 109.9 | 1.5 | 28.9 | 2.9 |
| 0 2 −5 | 2.5122 | 35.71 | 2 | 140.7 | 2.4 | 13.9 | 0.7 |
| 0 2 4 | 2.5122 | 35.71 | 2 | 140.8 | 2.4 | 14.0 | 0.7 |
| −1 2 2 | 2.4541 | 36.59 | 2 | 74.0 | 0.6 | 38.2 | 4.8 |
| 1 2 −3 | 2.4540 | 36.59 | 2 | 73.7 | 0.6 | 38.1 | 4.8 |
| 1 −2 3 | 2.4357 | 36.87 | 2 | 62.2 | 0.4 | 33.2 | 3.6 |
| 1 2 2 | 2.4356 | 36.87 | 2 | 62.4 | 0.4 | 33.1 | 3.6 |
| 0 0 8 | 2.4249 | 37.04 | 2 | 54.4 | 0.3 | 22.7 | 1.7 |
| 1 0 −7 | 2.4060 | 37.34 | 2 | 107.4 | 1.3 | 60.2 | 11.5 |
| 1 0 7 | 2.3584 | 38.13 | 2 | 140.8 | 2.1 | 55.7 | 9.5 |
| −1 2 3 | 2.3473 | 38.31 | 2 | 51.1 | 0.3 | 56.3 | 9.6 |
| 1 2 −4 | 2.3473 | 38.31 | 2 | 50.9 | 0.3 | 56.4 | 9.6 |
| 2 0 0 | 2.3298 | 38.61 | 2 | 86.7 | 0.8 | 60.0 | 10.7 |
| 1 −2 4 | 2.3249 | 38.70 | 2 | 69.3 | 0.5 | 75.6 | 17.0 |
| 1 2 3 | 2.3248 | 38.70 | 2 | 68.8 | 0.5 | 75.4 | 16.9 |
| 0 2 −6 | 2.3248 | 38.70 | 2 | 106.7 | 1.1 | 7.9 | 0.2 |
| 0 2 5 | 2.3248 | 38.70 | 2 | 106.5 | 1.1 | 7.8 | 0.2 |
| 2 0 1 | 2.3070 | 39.01 | 2 | 109.0 | 1.2 | 4.5 | 0.1 |
| −1 2 4 | 2.2236 | 40.54 | 2 | 184.2 | 3.1 | 131.4 | 47.3 |
| 1 2 −5 | 2.2236 | 40.54 | 2 | 184.7 | 3.1 | 131.5 | 47.4 |
| 1 −2 5 | 2.1992 | 41.01 | 2 | 136.8 | 1.7 | 125.9 | 42.5 |
| 1 2 4 | 2.1991 | 41.01 | 2 | 137.1 | 1.7 | 125.9 | 42.5 |
| 2 0 3 | 2.1762 | 41.46 | 2 | 59.9 | 0.3 | 35.7 | 3.3 |
| 1 0 −8 | 2.1713 | 41.56 | 2 | 117.2 | 1.2 | 99.8 | 26.1 |
| 0 0 9 | 2.1554 | 41.88 | 2 | 5.1 | 0.0 | 22.1 | 1.3 |
| 1 0 8 | 2.1313 | 42.38 | 2 | 175.6 | 2.5 | 118.0 | 35.2 |
| 2 0 −4 | 2.1190 | 42.63 | 2 | 79.1 | 0.5 | 62.1 | 9.7 |
| 2 0 4 | 2.0817 | 43.44 | 2 | 76.9 | 0.5 | 51.2 | 6.4 |
| 2 0 −5 | 2.0177 | 44.89 | 2 | 18.0 | 0.0 | 43.4 | 4.3 |
| 2 0 5 | 1.9776 | 45.85 | 2 | 52.0 | 0.2 | 43.1 | 4.1 |
| 1 0 −9 | 1.9734 | 45.95 | 2 | 61.0 | 0.3 | 60.1 | 7.9 |
| 1 0 9 | 1.9395 | 46.80 | 2 | 33.2 | 0.1 | 39.6 | 3.3 |
| −1 2 7 | 1.8368 | 49.59 | 2 | 59.9 | 0.2 | 23.1 | 1.0 |
| 1 2 −8 | 1.8368 | 49.59 | 2 | 59.7 | 0.2 | 23.2 | 1.0 |
| 1 −2 8 | 1.8139 | 50.26 | 2 | 68.1 | 0.3 | 38.7 | 2.8 |
| 1 2 7 | 1.8138 | 50.26 | 2 | 67.8 | 0.3 | 38.5 | 2.8 |
| 2 0 −7 | 1.8037 | 50.56 | 2 | 121.1 | 0.8 | 54.9 | 5.6 |
| 2 −2 3 | 1.8019 | 50.62 | 2 | 61.0 | 0.2 | 24.7 | 1.1 |
| 2 2 2 | 1.8019 | 50.62 | 2 | 61.2 | 0.2 | 24.8 | 1.1 |
| 0 0 11 | 1.7635 | 51.80 | 2 | 84.8 | 0.4 | 26.3 | 1.2 |
| 2 −2 4 | 1.7543 | 52.09 | 2 | 80.8 | 0.3 | 67.3 | 8.1 |
| 2 2 3 | 1.7543 | 52.09 | 2 | 80.8 | 0.3 | 67.3 | 8.1 |
| −2 2 4 | 1.7197 | 53.22 | 2 | 243.0 | 2.9 | 144.0 | 35.6 |
| 2 2 −5 | 1.7197 | 53.22 | 2 | 243.1 | 2.9 | 144.1 | 35.6 |
| −1 2 8 | 1.7190 | 53.25 | 2 | 150.1 | 1.1 | 90.0 | 13.9 |
| 1 2 −9 | 1.7190 | 53.25 | 2 | 150.1 | 1.1 | 90.0 | 13.9 |
| 2 0 −8 | 1.6994 | 53.91 | 2 | 151.1 | 1.1 | 113.2 | 21.6 |
| 1 −2 9 | 1.6977 | 53.97 | 2 | 139.1 | 0.9 | 88.7 | 13.2 |
| 1 2 8 | 1.6977 | 53.97 | 2 | 139.2 | 0.9 | 88.6 | 13.2 |
| 2 −2 5 | 1.6971 | 53.99 | 2 | 204.9 | 2.0 | 128.9 | 27.9 |
| 2 2 4 | 1.6971 | 53.99 | 2 | 204.8 | 2.0 | 128.8 | 27.8 |
| 2 0 8 | 1.6613 | 55.25 | 2 | 213.3 | 2.0 | 146.2 | 34.6 |
| −2 2 5 | 1.6581 | 55.36 | 2 | 104.7 | 0.5 | 30.7 | 1.5 |
| 2 2 −6 | 1.6581 | 55.36 | 2 | 104.9 | 0.5 | 30.8 | 1.5 |
| 2 −2 6 | 1.6335 | 56.27 | 2 | 144.8 | 0.9 | 61.7 | 6.0 |
| 2 2 5 | 1.6334 | 56.27 | 2 | 144.5 | 0.9 | 61.6 | 6.0 |
| 0 0 12 | 1.6166 | 56.91 | 2 | 72.7 | 0.2 | 35.4 | 1.9 |
| −1 2 9 | 1.6101 | 57.16 | 2 | 53.8 | 0.1 | 52.6 | 4.2 |
| 1 2 −10 | 1.6101 | 57.16 | 2 | 53.7 | 0.1 | 52.6 | 4.2 |
| 2 0 −9 | 1.6004 | 57.54 | 2 | 148.1 | 0.9 | 117.7 | 21.0 |
| −2 2 6 | 1.5919 | 57.88 | 2 | 96.1 | 0.4 | 47.6 | 3.4 |
| 2 2 −7 | 1.5919 | 57.88 | 2 | 96.2 | 0.4 | 47.6 | 3.4 |
| 1 −2 10 | 1.5905 | 57.93 | 2 | 26.9 | 0.0 | 29.2 | 1.3 |
| 1 2 9 | 1.5905 | 57.94 | 2 | 26.9 | 0.0 | 29.3 | 1.3 |
| 2 −2 7 | 1.5662 | 58.92 | 2 | 105.0 | 0.4 | 34.8 | 1.8 |
| 2 2 6 | 1.5662 | 58.92 | 2 | 104.7 | 0.4 | 34.7 | 1.8 |
| 2 0 9 | 1.5646 | 58.99 | 2 | 75.9 | 0.2 | 78.2 | 8.9 |
| 0 4 −1 | 1.5457 | 59.78 | 2 | 355.8 | 4.8 | 264.3 | 100.0 |
| −2 2 7 | 1.5236 | 60.74 | 2 | 71.6 | 0.2 | 55.9 | 4.4 |
| 2 2 −8 | 1.5236 | 60.74 | 2 | 71.7 | 0.2 | 55.9 | 4.4 |
| −1 2 10 | 1.5103 | 61.33 | 2 | 76.8 | 0.2 | 39.7 | 2.2 |
| 1 2 −11 | 1.5103 | 61.33 | 2 | 76.8 | 0.2 | 39.8 | 2.2 |
| 0 0 13 | 1.4922 | 62.16 | 2 | 44.5 | 0.1 | 39.2 | 2.1 |
| 0 2 −12 | 1.4808 | 62.69 | 2 | 91.6 | 0.3 | 29.0 | 1.1 |
| 0 2 11 | 1.4807 | 62.69 | 2 | 91.7 | 0.3 | 29.2 | 1.1 |
| 3 0 −5 | 1.4534 | 64.01 | 2 | 107.8 | 0.4 | 54.3 | 3.8 |
| 3 0 5 | 1.4308 | 65.15 | 2 | 77.3 | 0.2 | 29.6 | 1.1 |
| 1 0 −13 | 1.4306 | 65.16 | 2 | 139.1 | 0.6 | 59.9 | 4.5 |
| 2 −2 9 | 1.4294 | 65.21 | 2 | 61.7 | 0.1 | 67.5 | 5.7 |
| 2 2 8 | 1.4294 | 65.22 | 2 | 61.8 | 0.1 | 67.4 | 5.7 |
| 1 2 −12 | 1.4194 | 65.73 | 2 | 87.4 | 0.2 | 37.6 | 1.8 |
| −1 2 11 | 1.4194 | 65.73 | 2 | 87.3 | 0.2 | 37.5 | 1.7 |
| 3 0 −6 | 1.4126 | 66.09 | 2 | 101.5 | 0.3 | 49.4 | 3.0 |
| 1 0 13 | 1.4118 | 66.13 | 2 | 121.3 | 0.4 | 38.0 | 1.8 |
| −1 4 3 | 1.4070 | 66.39 | 2 | 107.3 | 0.3 | 74.6 | 6.8 |
| 1 4 −5 | 1.4070 | 66.39 | 2 | 108.4 | 0.4 | 74.9 | 6.9 |
| 1 −2 12 | 1.4032 | 66.59 | 2 | 60.5 | 0.1 | 28.7 | 1.0 |
| 1 −4 5 | 1.4015 | 66.69 | 2 | 103.6 | 0.3 | 65.5 | 5.2 |
| 1 4 3 | 1.4014 | 66.69 | 2 | 102.6 | 0.3 | 65.1 | 5.2 |
| 3 −2 0 | 1.3880 | 67.42 | 2 | 149.3 | 0.6 | 115.0 | 15.9 |
| 3 2 −1 | 1.3880 | 67.42 | 2 | 148.5 | 0.6 | 114.7 | 15.8 |
| −2 2 9 | 1.3879 | 67.42 | 2 | 62.7 | 0.1 | 51.2 | 3.2 |
| 2 2 −10 | 1.3879 | 67.42 | 2 | 62.7 | 0.1 | 51.2 | 3.2 |
| 3 0 6 | 1.3878 | 67.43 | 2 | 86.3 | 0.2 | 32.8 | 1.3 |
| 0 2 −13 | 1.3870 | 67.48 | 2 | 270.0 | 2.1 | 221.1 | 58.7 |
| 0 2 12 | 1.3869 | 67.48 | 2 | 269.4 | 2.1 | 220.5 | 58.4 |
| 3 −2 1 | 1.3860 | 67.53 | 2 | 147.8 | 0.6 | 122.1 | 17.9 |
| 3 2 0 | 1.3860 | 67.53 | 2 | 148.2 | 0.6 | 122.3 | 18.0 |
| 0 0 14 | 1.3856 | 67.55 | 2 | 22.0 | 0.0 | 34.0 | 1.4 |
| −3 2 1 | 1.3830 | 67.70 | 2 | 87.8 | 0.2 | 73.6 | 6.5 |
| 3 2 −2 | 1.3829 | 67.70 | 2 | 87.7 | 0.2 | 73.5 | 6.5 |
| 3 −2 2 | 1.3770 | 68.03 | 2 | 99.4 | 0.3 | 50.5 | 3.0 |
| 3 2 1 | 1.3770 | 68.03 | 2 | 99.6 | 0.3 | 50.6 | 3.0 |
| −1 4 4 | 1.3755 | 68.11 | 2 | 104.3 | 0.3 | 46.7 | 2.6 |
| 1 4 −6 | 1.3755 | 68.11 | 2 | 103.4 | 0.3 | 46.2 | 2.5 |
| −3 2 2 | 1.3711 | 68.36 | 2 | 85.1 | 0.2 | 68.3 | 5.5 |
| 3 2 −3 | 1.3710 | 68.37 | 2 | 85.2 | 0.2 | 68.4 | 5.5 |
| 1 −4 6 | 1.3690 | 68.48 | 2 | 95.1 | 0.3 | 54.0 | 3.4 |
| 1 4 4 | 1.3690 | 68.48 | 2 | 95.3 | 0.3 | 54.1 | 3.4 |
| 3 0 −7 | 1.3683 | 68.52 | 2 | 77.7 | 0.2 | 50.3 | 3.0 |
| 3 −2 3 | 1.3614 | 68.92 | 2 | 79.7 | 0.2 | 32.6 | 1.2 |
| 3 2 2 | 1.3614 | 68.92 | 2 | 80.0 | 0.2 | 32.7 | 1.3 |
| −3 2 3 | 1.3528 | 69.42 | 2 | 74.8 | 0.2 | 38.6 | 1.7 |
| 3 2 −4 | 1.3528 | 69.42 | 2 | 75.1 | 0.2 | 38.7 | 1.7 |

### Limits

Texture, absorption, anomalous scattering and diffuse scattering are left out. Each ordering is periodic, so lines that come only from its order would be weaker, broader or absent in a disordered sample. No separate long-range electric term is added to the phonons, so the splitting of longitudinal from transverse optical modes is missing at Γ and rough near it.

## Local structure and the atoms' vibrations of polymorph F3

The phonons here are calculated in the learned interatomic potential that was used for the structure search.

Total scattering and X-ray absorption fine structure see distances between atoms, blurred by vibration. Neighbours tend to move together, so the blur is less than their separate motions would give. For two atoms joined by the unit vector d, the mean square relative displacement is σ² = d·U₁·d + d·U₂·d − 2⟨(d·u₁)(d·u₂)⟩, where U is an atom's own mean square displacement and the last term is summed over all the phonons with their phases.

Polymorph F3's values are those of ordering F3-1 (P1, 50 atoms) alone. It stands for 98% of the weight at 300 K, which is its own and that of any other orderings that weren't calculated and are assigned to it. It is periodic, so disorder among the sites isn't included.

### Polymorph F3

The phonons are the learned potential's, from a supercell of 3400 atoms and a mesh of 12×10×2 wave vectors. Distances are those of its static structure, with no thermal expansion.

#### Near contacts

Each row is a set of contacts that symmetry makes equal, in the first shell of its two elements. Two elements are listed if their shortest distance is within 1.25 times the larger of their nearest-neighbour distances. A shell ends at the widest gap in their distances that begins within 1.35 times the shortest. σ² is in Å². The last column is the share of the two atoms' separate motion at 300 K that their moving together removes.

| Pair | Length (Å) | In the primitive cell | σ² at 20 K | σ² at 100 K | σ² at 200 K | σ² at 300 K | σ² at 450 K | σ² at 600 K | Correlation |
| --- | --- | --- | --- | --- | --- | --- | --- | --- | --- |
| Zn–O | 1.900 | 1 | 0.0024 | 0.0024 | 0.0026 | 0.0029 | 0.0037 | 0.0045 | 76% |
| Zn–O | 1.900 | 1 | 0.0024 | 0.0024 | 0.0026 | 0.0029 | 0.0037 | 0.0045 | 76% |
| Zn–O | 1.915 | 1 | 0.0025 | 0.0025 | 0.0027 | 0.0031 | 0.0040 | 0.0049 | 76% |
| Zn–O | 1.915 | 1 | 0.0025 | 0.0025 | 0.0027 | 0.0031 | 0.0040 | 0.0049 | 77% |
| Zn–O | 1.925 | 1 | 0.0026 | 0.0026 | 0.0029 | 0.0033 | 0.0042 | 0.0052 | 76% |
| Zn–O | 1.925 | 1 | 0.0026 | 0.0026 | 0.0029 | 0.0033 | 0.0042 | 0.0052 | 76% |
| Zn–O | 1.932 | 1 | 0.0026 | 0.0027 | 0.0030 | 0.0034 | 0.0044 | 0.0055 | 77% |
| Zn–O | 1.932 | 1 | 0.0026 | 0.0027 | 0.0030 | 0.0034 | 0.0044 | 0.0055 | 77% |
| Zn–O | 1.933 | 1 | 0.0026 | 0.0026 | 0.0029 | 0.0034 | 0.0043 | 0.0053 | 72% |
| Zn–O | 1.933 | 1 | 0.0026 | 0.0026 | 0.0029 | 0.0034 | 0.0043 | 0.0053 | 73% |
| Zn–O | 1.943 | 1 | 0.0028 | 0.0028 | 0.0032 | 0.0038 | 0.0049 | 0.0062 | 73% |
| Zn–O | 1.955 | 1 | 0.0028 | 0.0029 | 0.0032 | 0.0039 | 0.0050 | 0.0063 | 76% |
| Zn–O | 1.982 | 1 | 0.0028 | 0.0029 | 0.0034 | 0.0041 | 0.0054 | 0.0068 | 65% |
| Zn–O | 2.003 | 1 | 0.0030 | 0.0031 | 0.0036 | 0.0044 | 0.0058 | 0.0073 | 65% |
| Zn–O | 2.003 | 1 | 0.0030 | 0.0031 | 0.0036 | 0.0044 | 0.0058 | 0.0073 | 65% |
| Zn–O | 2.112 | 1 | 0.0039 | 0.0045 | 0.0061 | 0.0080 | 0.0113 | 0.0147 | 41% |
| Mg–F | 1.959 | 1 | 0.0035 | 0.0036 | 0.0040 | 0.0047 | 0.0061 | 0.0077 | 60% |
| Mg–F | 1.963 | 1 | 0.0037 | 0.0038 | 0.0042 | 0.0051 | 0.0066 | 0.0084 | 61% |
| Mg–F | 1.963 | 1 | 0.0037 | 0.0038 | 0.0042 | 0.0051 | 0.0066 | 0.0084 | 62% |
| Mg–F | 1.967 | 1 | 0.0036 | 0.0037 | 0.0041 | 0.0050 | 0.0065 | 0.0082 | 59% |
| Mg–F | 1.967 | 1 | 0.0036 | 0.0037 | 0.0041 | 0.0049 | 0.0064 | 0.0080 | 58% |
| Mg–F | 1.967 | 1 | 0.0036 | 0.0037 | 0.0041 | 0.0050 | 0.0065 | 0.0082 | 59% |
| Mg–F | 1.972 | 1 | 0.0036 | 0.0037 | 0.0041 | 0.0049 | 0.0064 | 0.0081 | 57% |
| Mg–F | 1.972 | 1 | 0.0036 | 0.0037 | 0.0041 | 0.0049 | 0.0064 | 0.0081 | 57% |
| Mg–F | 1.973 | 1 | 0.0036 | 0.0037 | 0.0041 | 0.0049 | 0.0064 | 0.0081 | 57% |
| Mg–F | 1.973 | 1 | 0.0036 | 0.0037 | 0.0041 | 0.0049 | 0.0064 | 0.0081 | 57% |
| Mg–F | 1.974 | 1 | 0.0036 | 0.0037 | 0.0042 | 0.0050 | 0.0066 | 0.0083 | 57% |
| Mg–F | 1.975 | 1 | 0.0036 | 0.0037 | 0.0042 | 0.0050 | 0.0065 | 0.0082 | 57% |
| Mg–F | 1.977 | 1 | 0.0036 | 0.0037 | 0.0042 | 0.0050 | 0.0065 | 0.0082 | 56% |
| Mg–F | 1.977 | 1 | 0.0037 | 0.0037 | 0.0042 | 0.0050 | 0.0066 | 0.0083 | 57% |
| Mg–F | 1.977 | 1 | 0.0036 | 0.0037 | 0.0042 | 0.0050 | 0.0065 | 0.0082 | 56% |
| Mg–F | 1.979 | 1 | 0.0037 | 0.0037 | 0.0042 | 0.0051 | 0.0066 | 0.0084 | 56% |
| Mg–F | 1.979 | 1 | 0.0037 | 0.0037 | 0.0042 | 0.0051 | 0.0066 | 0.0084 | 56% |
| Mg–F | 1.984 | 1 | 0.0037 | 0.0038 | 0.0043 | 0.0052 | 0.0068 | 0.0086 | 57% |
| Mg–F | 1.988 | 1 | 0.0038 | 0.0039 | 0.0044 | 0.0053 | 0.0070 | 0.0089 | 55% |
| Mg–F | 1.989 | 1 | 0.0039 | 0.0040 | 0.0046 | 0.0056 | 0.0074 | 0.0094 | 56% |
| Mg–F | 1.989 | 1 | 0.0039 | 0.0040 | 0.0046 | 0.0056 | 0.0074 | 0.0094 | 55% |
| Mg–F | 1.991 | 1 | 0.0039 | 0.0040 | 0.0046 | 0.0056 | 0.0075 | 0.0095 | 54% |
| Mg–F | 1.991 | 1 | 0.0039 | 0.0040 | 0.0046 | 0.0056 | 0.0075 | 0.0095 | 55% |
| Mg–F | 1.991 | 1 | 0.0039 | 0.0040 | 0.0045 | 0.0055 | 0.0073 | 0.0093 | 56% |
| Mg–F | 1.991 | 1 | 0.0039 | 0.0040 | 0.0045 | 0.0055 | 0.0073 | 0.0093 | 57% |
| Mg–F | 1.993 | 1 | 0.0040 | 0.0041 | 0.0048 | 0.0058 | 0.0078 | 0.0099 | 57% |
| Mg–F | 1.993 | 1 | 0.0039 | 0.0040 | 0.0046 | 0.0055 | 0.0073 | 0.0093 | 55% |
| Mg–F | 1.993 | 1 | 0.0040 | 0.0041 | 0.0048 | 0.0058 | 0.0078 | 0.0099 | 57% |
| Mg–F | 1.993 | 1 | 0.0039 | 0.0040 | 0.0046 | 0.0055 | 0.0073 | 0.0093 | 54% |
| Mg–F | 1.996 | 1 | 0.0040 | 0.0040 | 0.0046 | 0.0056 | 0.0074 | 0.0095 | 53% |
| Mg–F | 1.996 | 1 | 0.0040 | 0.0040 | 0.0046 | 0.0056 | 0.0075 | 0.0095 | 54% |
| Mg–F | 1.996 | 1 | 0.0040 | 0.0040 | 0.0046 | 0.0056 | 0.0075 | 0.0095 | 53% |
| Mg–F | 1.996 | 1 | 0.0040 | 0.0040 | 0.0046 | 0.0056 | 0.0075 | 0.0095 | 54% |
| Mg–F | 1.997 | 1 | 0.0040 | 0.0040 | 0.0046 | 0.0056 | 0.0075 | 0.0095 | 52% |
| Mg–F | 1.997 | 1 | 0.0040 | 0.0040 | 0.0046 | 0.0056 | 0.0075 | 0.0095 | 54% |
| Mg–F | 1.997 | 1 | 0.0040 | 0.0040 | 0.0046 | 0.0056 | 0.0075 | 0.0095 | 53% |
| Mg–F | 1.997 | 1 | 0.0040 | 0.0040 | 0.0046 | 0.0056 | 0.0075 | 0.0095 | 54% |
| Mg–F | 1.997 | 1 | 0.0040 | 0.0040 | 0.0046 | 0.0056 | 0.0075 | 0.0095 | 52% |
| Mg–F | 1.998 | 1 | 0.0039 | 0.0040 | 0.0046 | 0.0057 | 0.0075 | 0.0096 | 53% |
| Mg–F | 1.998 | 1 | 0.0040 | 0.0040 | 0.0046 | 0.0057 | 0.0075 | 0.0096 | 52% |
| Mg–F | 1.998 | 1 | 0.0040 | 0.0040 | 0.0046 | 0.0057 | 0.0075 | 0.0096 | 53% |
| Mg–F | 1.998 | 1 | 0.0040 | 0.0040 | 0.0046 | 0.0056 | 0.0075 | 0.0095 | 53% |
| Mg–F | 1.999 | 1 | 0.0040 | 0.0041 | 0.0047 | 0.0057 | 0.0076 | 0.0096 | 53% |
| Mg–F | 1.999 | 1 | 0.0040 | 0.0041 | 0.0046 | 0.0057 | 0.0075 | 0.0096 | 52% |
| Mg–F | 2.000 | 1 | 0.0040 | 0.0041 | 0.0047 | 0.0057 | 0.0076 | 0.0097 | 53% |
| Mg–F | 2.000 | 1 | 0.0040 | 0.0041 | 0.0047 | 0.0058 | 0.0077 | 0.0098 | 54% |
| Mg–F | 2.000 | 1 | 0.0040 | 0.0041 | 0.0047 | 0.0058 | 0.0077 | 0.0098 | 53% |
| Mg–F | 2.000 | 1 | 0.0040 | 0.0041 | 0.0047 | 0.0057 | 0.0076 | 0.0097 | 53% |
| Mg–F | 2.000 | 1 | 0.0040 | 0.0041 | 0.0047 | 0.0057 | 0.0076 | 0.0097 | 52% |
| Mg–F | 2.000 | 1 | 0.0040 | 0.0041 | 0.0047 | 0.0058 | 0.0077 | 0.0098 | 54% |
| Mg–F | 2.000 | 1 | 0.0040 | 0.0041 | 0.0047 | 0.0058 | 0.0077 | 0.0098 | 53% |
| Mg–F | 2.000 | 1 | 0.0040 | 0.0041 | 0.0047 | 0.0057 | 0.0076 | 0.0096 | 53% |
| Mg–F | 2.000 | 1 | 0.0040 | 0.0041 | 0.0047 | 0.0057 | 0.0076 | 0.0097 | 52% |
| Mg–F | 2.001 | 1 | 0.0040 | 0.0041 | 0.0047 | 0.0057 | 0.0076 | 0.0097 | 52% |
| Mg–F | 2.004 | 1 | 0.0040 | 0.0041 | 0.0047 | 0.0058 | 0.0077 | 0.0098 | 52% |
| Mg–F | 2.004 | 1 | 0.0040 | 0.0041 | 0.0047 | 0.0058 | 0.0077 | 0.0098 | 53% |
| Mg–F | 2.012 | 1 | 0.0042 | 0.0043 | 0.0051 | 0.0063 | 0.0085 | 0.0108 | 55% |
| Mg–F | 2.012 | 1 | 0.0042 | 0.0043 | 0.0051 | 0.0063 | 0.0085 | 0.0108 | 54% |
| Mg–F | 2.020 | 1 | 0.0043 | 0.0044 | 0.0052 | 0.0065 | 0.0088 | 0.0112 | 51% |
| Mg–F | 2.020 | 1 | 0.0043 | 0.0044 | 0.0052 | 0.0065 | 0.0088 | 0.0112 | 52% |
| Zn–F | 1.950 | 1 | 0.0027 | 0.0028 | 0.0033 | 0.0040 | 0.0053 | 0.0068 | 71% |
| Zn–F | 1.958 | 1 | 0.0028 | 0.0029 | 0.0034 | 0.0042 | 0.0056 | 0.0071 | 75% |
| Zn–F | 1.958 | 1 | 0.0028 | 0.0029 | 0.0034 | 0.0042 | 0.0056 | 0.0071 | 75% |
| Zn–F | 1.999 | 1 | 0.0031 | 0.0032 | 0.0039 | 0.0049 | 0.0067 | 0.0086 | 63% |
| Zn–F | 2.005 | 1 | 0.0033 | 0.0035 | 0.0043 | 0.0054 | 0.0074 | 0.0096 | 63% |
| Zn–F | 2.005 | 1 | 0.0033 | 0.0035 | 0.0043 | 0.0054 | 0.0074 | 0.0096 | 63% |
| Zn–F | 2.012 | 1 | 0.0032 | 0.0034 | 0.0040 | 0.0051 | 0.0069 | 0.0089 | 61% |
| Zn–F | 2.012 | 1 | 0.0032 | 0.0034 | 0.0040 | 0.0051 | 0.0069 | 0.0089 | 62% |
| Zn–F | 2.016 | 1 | 0.0031 | 0.0033 | 0.0041 | 0.0051 | 0.0070 | 0.0090 | 57% |
| Zn–F | 2.016 | 1 | 0.0031 | 0.0033 | 0.0041 | 0.0051 | 0.0070 | 0.0090 | 57% |
| Zn–F | 2.032 | 1 | 0.0035 | 0.0037 | 0.0047 | 0.0060 | 0.0083 | 0.0107 | 56% |
| Zn–F | 2.038 | 1 | 0.0036 | 0.0039 | 0.0050 | 0.0066 | 0.0091 | 0.0118 | 63% |
| Zn–F | 2.054 | 1 | 0.0036 | 0.0039 | 0.0049 | 0.0064 | 0.0088 | 0.0114 | 54% |
| Zn–F | 2.054 | 1 | 0.0036 | 0.0039 | 0.0049 | 0.0064 | 0.0088 | 0.0114 | 55% |
| Zn–F | 2.059 | 1 | 0.0036 | 0.0038 | 0.0048 | 0.0062 | 0.0086 | 0.0112 | 56% |
| Zn–F | 2.059 | 1 | 0.0036 | 0.0038 | 0.0048 | 0.0062 | 0.0086 | 0.0112 | 55% |
| Zn–F | 2.080 | 1 | 0.0042 | 0.0047 | 0.0064 | 0.0085 | 0.0121 | 0.0157 | 51% |
| Zn–F | 2.080 | 1 | 0.0042 | 0.0047 | 0.0064 | 0.0085 | 0.0121 | 0.0157 | 51% |
| Zn–F | 2.082 | 1 | 0.0040 | 0.0043 | 0.0056 | 0.0074 | 0.0104 | 0.0135 | 53% |
| Zn–F | 2.082 | 1 | 0.0040 | 0.0043 | 0.0056 | 0.0074 | 0.0104 | 0.0135 | 53% |
| Zn–F | 2.114 | 1 | 0.0044 | 0.0049 | 0.0067 | 0.0090 | 0.0127 | 0.0166 | 44% |
| Zn–F | 2.114 | 1 | 0.0044 | 0.0049 | 0.0067 | 0.0090 | 0.0127 | 0.0166 | 45% |
| Zn–F | 2.195 | 1 | 0.0057 | 0.0069 | 0.0105 | 0.0147 | 0.0213 | 0.0281 | 20% |
| Zn–F | 2.195 | 1 | 0.0057 | 0.0069 | 0.0105 | 0.0147 | 0.0213 | 0.0281 | 21% |

Where a shell is narrow, a measurement sees its thermal σ² and the static variance of its lengths added together. By kind, and split at any gap of over 0.2 Å, these are:

| Pair | Contacts in the primitive cell | Mean length (Å) | Static variance (Å²) | Thermal σ² at 20 K (Å²) | At 300 K | Range of lengths (Å) | Range of σ² at 300 K |
| --- | --- | --- | --- | --- | --- | --- | --- |
| Zn–O | 16 | 1.951 | 0.0027 | 0.0027 | 0.0038 | 1.900 to 2.112 | 0.0029 to 0.0080 |
| Mg–F | 60 | 1.991 | 0.0002 | 0.0039 | 0.0055 | 1.959 to 2.020 | 0.0047 to 0.0065 |
| Zn–F | 24 | 2.049 | 0.0039 | 0.0037 | 0.0069 | 1.950 to 2.195 | 0.0040 to 0.0147 |

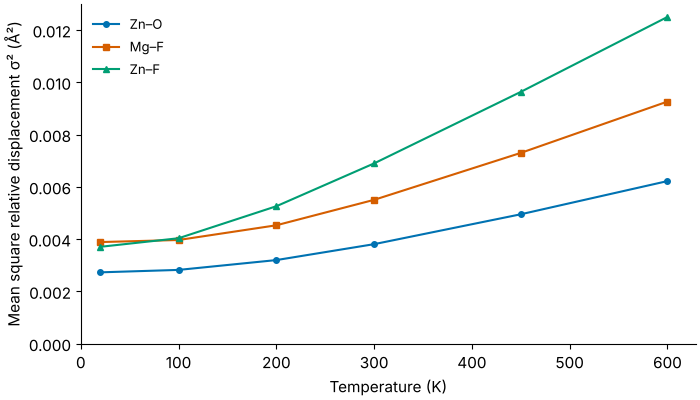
The mean σ² of each kind of near contact in F3. A stiff bond has a small value that rises slowly.

#### Pair distribution

Every pair within 13.5 Å adds a Gaussian of variance σ² at its distance. With ρᵢⱼ(r) the pairs of two elements per Å and per atom, each counted from both of its atoms, ρ the atoms per Å³ and w an element's weight, G(r) = Σ wᵢ·wⱼ·ρᵢⱼ(r)/(⟨w⟩²·r) − 4πr·ρ. Here ρ = 1/11.072. For X-rays w is taken as the atomic number, and for neutrons it is the natural element's scattering length in pymatgen's table. At 300 K, in 1/Å²:

| r (Å) | X-rays | neutrons |
| --- | --- | --- |
| 1.20 | −1.36 | −1.36 |
| 1.30 | −1.48 | −1.48 |
| 1.40 | −1.59 | −1.59 |
| 1.50 | −1.70 | −1.70 |
| 1.60 | −1.82 | −1.82 |
| 1.70 | −1.92 | −1.92 |
| 1.80 | −1.51 | −1.53 |
| 1.90 | 3.59 | 3.50 |
| 2.00 | 6.56 | 6.92 |
| 2.10 | 1.58 | 1.29 |
| 2.20 | −1.57 | −1.84 |
| 2.30 | −2.40 | −2.47 |
| 2.40 | −2.59 | −2.51 |
| 2.50 | −2.37 | −1.89 |
| 2.60 | −2.06 | −1.11 |
| 2.70 | −1.25 | 0.56 |
| 2.80 | 0.20 | 2.40 |
| 2.90 | 1.72 | 2.03 |
| 3.00 | 2.93 | 1.51 |
| 3.10 | 2.71 | 1.22 |
| 3.20 | 0.94 | −0.32 |
| 3.30 | −0.15 | −1.18 |
| 3.40 | −0.24 | −0.99 |
| 3.50 | 1.19 | 0.33 |
| 3.60 | 3.60 | 2.06 |
| 3.70 | 2.53 | 0.84 |
| 3.80 | −0.27 | −1.40 |
| 3.90 | −1.04 | −1.27 |
| 4.00 | −0.42 | −0.07 |
| 4.10 | −0.43 | −0.17 |
| 4.20 | −1.37 | −1.37 |
| 4.30 | −2.11 | −2.35 |
| 4.40 | −1.56 | −1.80 |
| 4.50 | 0.36 | 0.32 |
| 4.60 | 2.10 | 2.09 |
| 4.70 | 2.31 | 2.46 |
| 4.80 | 0.99 | 1.56 |
| 4.90 | −1.10 | −0.07 |
| 5.00 | −2.19 | −0.70 |
| 5.10 | −1.77 | −0.43 |
| 5.20 | −0.85 | −0.36 |
| 5.30 | 0.07 | −0.45 |
| 5.40 | 1.70 | 0.82 |
| 5.50 | 3.36 | 2.23 |
| 5.60 | 3.53 | 2.05 |
| 5.70 | 2.01 | 1.00 |
| 5.80 | 0.70 | 0.23 |
| 5.90 | 0.37 | −0.06 |
| 6.00 | 0.08 | −0.64 |
| 6.10 | 0.00 | −1.37 |
| 6.20 | −0.83 | −2.39 |
| 6.30 | −2.35 | −3.24 |
| 6.40 | −2.39 | −2.38 |
| 6.50 | −1.75 | −1.02 |
| 6.60 | −1.88 | −1.01 |
| 6.70 | −1.86 | −1.16 |
| 6.80 | −0.96 | −0.45 |
| 6.90 | 0.36 | 0.90 |
| 7.00 | 1.42 | 2.13 |
| 7.10 | 2.53 | 3.28 |
| 7.20 | 3.65 | 4.02 |
| 7.30 | 3.32 | 3.11 |
| 7.40 | 1.61 | 1.19 |
| 7.50 | −0.05 | −0.37 |
| 7.60 | −0.16 | −0.61 |
| 7.70 | 0.49 | −0.32 |
| 7.80 | −0.54 | −1.00 |
| 7.90 | −2.19 | −1.78 |
| 8.00 | −2.38 | −1.58 |

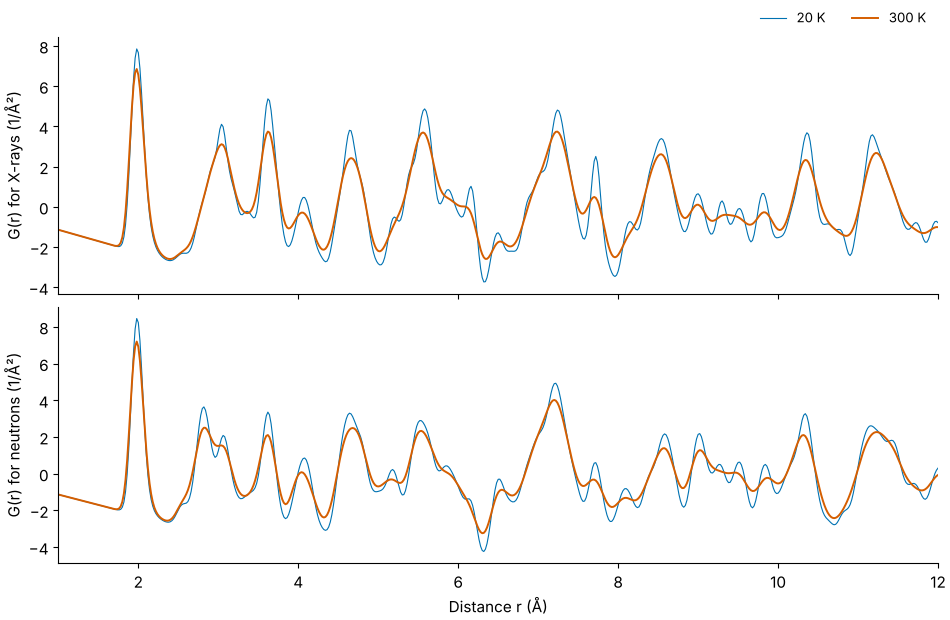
The reduced pair distribution function of F3 at 20 and 300 K, weighted for X-rays and for neutrons. The peaks' widths come from harmonic vibration alone, with no instrument's blur.

#### Kinetic energies and isotopes

An atom's kinetic energy K is half of its share of every mode's energy, and its mean force constant is its mass times its mean square angular frequency. K exceeds the classical 3kT/2 by an amount that, when hot, goes as the force constant over the mass, so among one element's sites the stiffest draws the heavy isotopes most. Modes too soft to count elsewhere are given their classical energy here. For a nominal isotope one unit heavier than the element's mean mass m, whether or not it has one, ln β = (K/kT − 3/2)/(m + 1), to first order in the mass. For the first site below at 300 K that is (56.762/25.852 − 1.5)/(16.00 + 1) = 40.92×10⁻³. Between two phases at equilibrium the difference of their 1000 ln β is the vibrational part of the fractionation, per thousand. In the heaviest elements the nucleus's size matters more.

| Element | Atoms | Nearest neighbour (Å) | K at 20 K (meV) | K at 300 K | K at 600 K | Force constant (N/m) | 1000 ln β at 300 K | At 600 K |
| --- | --- | --- | --- | --- | --- | --- | --- | --- |
| O | 1 | 1.925 | 46.585 | 56.762 | 87.263 | 253 | 40.92 | 11.04 |
| O | 1 | 1.900 | 47.337 | 57.330 | 87.601 | 262 | 42.22 | 11.43 |
| O | 1 | 1.915 | 44.497 | 55.606 | 86.641 | 237 | 38.29 | 10.34 |
| O | 1 | 1.900 | 47.337 | 57.330 | 87.601 | 262 | 42.22 | 11.43 |
| F | 1 | 1.958 | 25.505 | 45.272 | 80.949 | 104 | 12.56 | 3.28 |
| F | 1 | 1.950 | 28.747 | 46.633 | 81.673 | 126 | 15.19 | 3.98 |
| F | 1 | 1.989 | 29.393 | 46.887 | 81.802 | 130 | 15.69 | 4.11 |
| F | 1 | 1.972 | 29.481 | 46.931 | 81.828 | 131 | 15.77 | 4.13 |
| F | 1 | 1.975 | 29.511 | 46.947 | 81.836 | 131 | 15.80 | 4.14 |
| F | 1 | 1.959 | 28.631 | 46.593 | 81.652 | 125 | 15.12 | 3.96 |
| F | 1 | 1.998 | 27.350 | 45.799 | 81.210 | 112 | 13.58 | 3.53 |
| F | 1 | 1.974 | 29.505 | 46.944 | 81.835 | 131 | 15.80 | 4.14 |
| F | 1 | 1.973 | 29.318 | 46.848 | 81.783 | 129 | 15.61 | 4.09 |
| F | 1 | 1.993 | 27.247 | 45.747 | 81.184 | 111 | 13.48 | 3.51 |
| F | 1 | 1.958 | 25.506 | 45.272 | 80.949 | 104 | 12.56 | 3.28 |
| F | 1 | 1.979 | 29.137 | 46.753 | 81.731 | 128 | 15.42 | 4.04 |
| F | 1 | 1.977 | 29.406 | 46.889 | 81.805 | 130 | 15.69 | 4.11 |
| F | 1 | 1.963 | 31.349 | 47.641 | 82.193 | 142 | 17.14 | 4.48 |
| F | 1 | 1.977 | 29.465 | 46.922 | 81.823 | 131 | 15.75 | 4.13 |
| F | 1 | 2.038 | 26.309 | 45.189 | 80.881 | 101 | 12.40 | 3.22 |
| F | 1 | 1.989 | 29.399 | 46.890 | 81.804 | 130 | 15.69 | 4.11 |
| F | 1 | 1.972 | 29.422 | 46.904 | 81.813 | 130 | 15.72 | 4.12 |
| F | 1 | 1.967 | 29.625 | 47.035 | 81.886 | 133 | 15.97 | 4.19 |
| F | 1 | 1.984 | 29.111 | 46.750 | 81.729 | 128 | 15.42 | 4.04 |
| F | 1 | 1.988 | 28.710 | 46.546 | 81.615 | 124 | 15.03 | 3.93 |
| F | 1 | 1.967 | 29.645 | 47.032 | 81.884 | 133 | 15.97 | 4.19 |
| F | 1 | 1.973 | 29.314 | 46.846 | 81.782 | 129 | 15.61 | 4.09 |
| F | 1 | 1.993 | 27.248 | 45.748 | 81.184 | 111 | 13.48 | 3.51 |
| F | 1 | 1.999 | 28.847 | 46.534 | 81.605 | 124 | 15.00 | 3.92 |
| F | 1 | 1.979 | 29.135 | 46.751 | 81.730 | 128 | 15.42 | 4.04 |
| F | 1 | 1.977 | 29.332 | 46.853 | 81.785 | 130 | 15.62 | 4.09 |
| F | 1 | 1.967 | 29.628 | 47.036 | 81.887 | 133 | 15.97 | 4.19 |
| Mg | 1 | 1.972 | 32.434 | 48.381 | 82.608 | 198 | 14.68 | 3.86 |
| Mg | 1 | 1.959 | 32.637 | 48.508 | 82.678 | 201 | 14.87 | 3.92 |
| Mg | 1 | 1.974 | 32.181 | 48.198 | 82.503 | 194 | 14.40 | 3.78 |
| Mg | 1 | 1.973 | 32.457 | 48.395 | 82.616 | 199 | 14.70 | 3.87 |
| Mg | 1 | 1.963 | 32.298 | 48.371 | 82.604 | 198 | 14.66 | 3.86 |
| Mg | 1 | 1.972 | 32.424 | 48.375 | 82.605 | 198 | 14.67 | 3.86 |
| Mg | 1 | 1.977 | 32.282 | 48.299 | 82.563 | 196 | 14.55 | 3.83 |
| Mg | 1 | 1.967 | 32.416 | 48.336 | 82.580 | 197 | 14.61 | 3.84 |
| Mg | 1 | 1.973 | 32.448 | 48.390 | 82.613 | 198 | 14.69 | 3.87 |
| Mg | 1 | 1.963 | 32.300 | 48.372 | 82.605 | 198 | 14.67 | 3.86 |
| Zn | 1 | 2.003 | 18.225 | 42.225 | 79.328 | 186 | 2.01 | 0.52 |
| Zn | 1 | 1.915 | 19.087 | 43.042 | 79.789 | 235 | 2.48 | 0.65 |
| Zn | 1 | 1.982 | 16.952 | 41.792 | 79.103 | 162 | 1.76 | 0.45 |
| Zn | 1 | 1.900 | 19.115 | 43.036 | 79.790 | 236 | 2.48 | 0.65 |
| Zn | 1 | 2.003 | 18.226 | 42.225 | 79.328 | 186 | 2.01 | 0.52 |
| Zn | 1 | 1.915 | 19.087 | 43.042 | 79.789 | 235 | 2.48 | 0.65 |
| Zn | 1 | 1.933 | 18.071 | 42.487 | 79.487 | 203 | 2.16 | 0.56 |
| Zn | 1 | 1.999 | 16.551 | 41.628 | 79.016 | 153 | 1.66 | 0.43 |

### Limits

The motion is harmonic, so the peaks are symmetric. These values have no error bar of their own. No separate long-range electric term is added to the phonons, so the splitting of longitudinal from transverse optical modes is missing at Γ and rough near it.

## Optical properties of Mg5Zn4O2F14 in polymorph F3

Values are for ordering F3-1 (P1) alone. It stands for 98% of this polymorph's weight at 300 K, which includes any orderings that have no DFT of their own.

#### Set-up

The cell has 50 atoms, and these vectors in Å, which fix the axes x, y and z and all fractional coordinates: a₁ = (4.6388, -0.0002, 0.0011); a₂ = (0.0002, 6.1480, -0.0005); a₃ = (0.4280, 1.5388, 19.3322). The ground state is that of r²SCAN+rVV10 in VASP, at 600 eV on a 4×3×1 mesh, with 336 valence electrons.

```
       N       E                     dE             d eps       ncg     rms          rms(c)
DAV:   1    -0.369759709701E+03   -0.36976E+03   -0.72890E+00  4704   0.637E+01    0.188E+00
DAV:   2    -0.369695049964E+03    0.64660E-01   -0.16425E+00  5096   0.373E+01    0.104E+00
DAV:   3    -0.369702209257E+03   -0.71593E-02   -0.25034E-01  5448   0.346E+00    0.710E-01
DAV:   4    -0.369699900947E+03    0.23083E-02   -0.41955E-02  3976   0.454E+00    0.313E-01
DAV:   5    -0.369697355792E+03    0.25452E-02   -0.13069E-02  4792   0.415E+00    0.125E-01
DAV:   6    -0.369697408998E+03   -0.53206E-04   -0.39932E-03  5792   0.687E-01    0.707E-02
DAV:   7    -0.369697374611E+03    0.34388E-04   -0.90222E-04  5800   0.393E-01    0.429E-02
DAV:   8    -0.369697270850E+03    0.10376E-03   -0.23931E-04  4832   0.203E-01    0.160E-02
DAV:   9    -0.369697225100E+03    0.45750E-04   -0.11968E-05  2296   0.289E-01    0.518E-03
DAV:  10    -0.369697186873E+03    0.38227E-04   -0.11212E-05  2448   0.132E-01    0.544E-03
DAV:  11    -0.369697191757E+03   -0.48841E-05   -0.20485E-05  2056   0.990E-02
   1 F= -.36969719E+03 E0= -.36969719E+03  d E =-.310174E-16
```

Its density was then held while many empty bands were found on other meshes. ε₂ is the sum of the squared dipoles of all the vertical transitions at each energy, broadened by Gaussians of 0.1 eV, since tetrahedra need too much memory in so large a cell. This treats electrons and holes as independent, so it has no excitons, no local fields and no transitions that need a phonon. These are the optical run's main settings.

```
ENCUT = 600
NBANDS = 331
ISMEAR = 0
SIGMA = 0.1
METAGGA = R2SCAN
LUSE_VDW = True
BPARAM = 11.95
CPARAM = 0.0093
ICHARG = 11
LOPTICS = True
OMEGAMAX = 120
NEDOS = 12001
CSHIFT = 1e-06
```

#### Convergence

Both meshes are moved off Γ by half a step, along each axis that has more than one point. A point that lies right on a light band's edge gives that edge too much weight, and here the edge is at Γ.

On the 4×3×1 mesh VASP's real part begins with the static tensor:

```
  frequency dependent      REAL DIELECTRIC FUNCTION (independent particle, no local field effects) density-density
     E(ev)        X           Y           Z
    0.000000    2.225854    2.251352    2.207326
```

On the 6×4×2 mesh VASP's real part begins with the static tensor:

```
  frequency dependent      REAL DIELECTRIC FUNCTION (independent particle, no local field effects) density-density
     E(ev)        X           Y           Z
    0.000000    2.227705    2.265923    2.207183
```

| Mesh | Distinct points | Bands | Complete to (eV) | Least direct gap (eV) | ε₁(0) along x | Along y | Along z | Mean |
| --- | --- | --- | --- | --- | --- | --- | --- | --- |
| 4×3×1 | 6 | 336 | 27.23 | 3.144 | 2.226 | 2.251 | 2.207 | 2.228 |
| 6×4×2 | 24 | 336 | 27.04 | 2.828 | 2.228 | 2.266 | 2.207 | 2.234 |

A run is complete up to its top band's lowest level, measured from the valence top. VASP rounds the number of bands up to suit its processors, so two meshes can have unlike numbers. The finer mesh is the one used from here on. As a check, the static limit was also summed directly from the dipoles at the mesh's points, as ε = 1 + (8π e²/V) Σ w r²/ΔE, where r² is the squared dipole as a mean over x, y and z, with e² = 14.400 eV Å, V = 551.34 Å³ and w each point's weight with its spins. That gives 2.234, against 2.234 from VASP. Up to 25 eV, where both runs are complete, this sum is 2.163 on the coarser mesh and 2.168 on the finer. The table shows how this sum and the oscillator strengths build up with the transitions' energy.

| Up to (eV) | ε₁(0) so far | Electrons' worth of strength |
| --- | --- | --- |
| 3 | 1.024 | 0.08 |
| 4 | 1.059 | 0.26 |
| 5 | 1.091 | 0.53 |
| 6 | 1.122 | 0.90 |
| 7 | 1.168 | 1.67 |
| 8 | 1.214 | 2.73 |
| 9 | 1.288 | 4.89 |
| 10 | 1.372 | 7.89 |
| 12 | 1.518 | 14.98 |
| 14 | 1.665 | 24.92 |
| 16 | 1.795 | 36.65 |
| 18 | 1.908 | 49.71 |
| 20 | 2.018 | 65.58 |
| 22 | 2.103 | 80.36 |
| 24 | 2.152 | 90.60 |
| 26 | 2.182 | 98.06 |
| 28 | 2.205 | 104.82 |
| 30 | 2.223 | 110.93 |
| all | 2.234 | 115.73 |

A complete set of bands would give about the cell's 336 electrons, so 220 are missing, all in transitions above 27.04 eV. One electron's strength at the energy ΔE adds (4π e² ħ²/mV)/ΔE² = 2.50 eV²/ΔE² to the static permittivity. So the permittivity here is too low, by at most 220 × 2.50/27.04² = 0.75, and by less as far as those transitions lie higher.

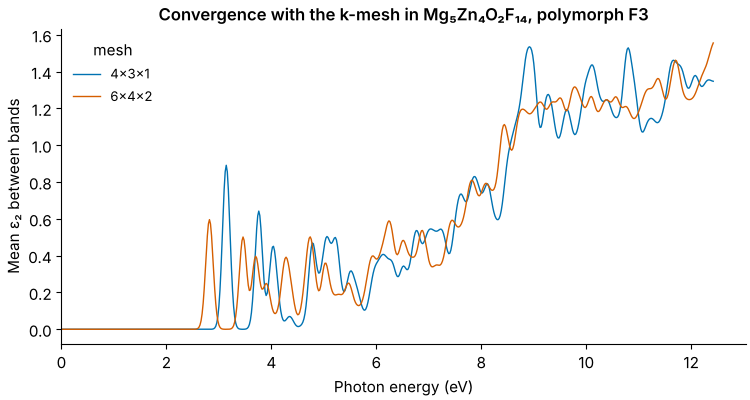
The mean ε₂ of transitions between bands on each k-mesh, as calculated, with no shift and no further smoothing.

#### The gap

The band edges were sought on the finer mesh and in a further run at the held density, at Γ and at the band edges' own points. These are VASP's levels in eV round the gap, where the edges and the least direct gap lie.

```
 k-point     2 :       0.0000    0.0000    0.0000
  band No.  band energies     occupation
    167       1.0674      2.00000
    168       1.7558      2.00000
    169       4.1918      0.00000
    170       6.5704      0.00000
```

So r²SCAN+rVV10 has the valence top at Γ and the conduction bottom at Γ, and its gap is 4.1918 − 1.7558 = 2.436 eV. The least direct gap is 2.436 eV, at Γ.

A semilocal functional tends to make gaps too narrow, so the levels were calculated again in the hybrid HSE06. A gap needs fewer k-points than a spectrum does. It was run at 500 eV on a 4×3×1 mesh, with the band edges' own points added at no weight where the mesh lacks them. r²SCAN was run first with the same settings and no rVV10, to give the starting orbitals and a gap to compare with.

```
 k-point     1 :       0.0000    0.0000    0.0000
  band No.  band energies     occupation
    167       1.0796      2.00000
    168       1.7682      2.00000
    169       4.2484      0.00000
    170       6.6332      0.00000
```

Its gap is 4.2484 − 1.7682 = 2.480 eV, and its least direct gap among these few points 2.480 eV. The hybrid then took these settings and cycles.

```
ENCUT = 500
NBANDS = 176
GGA = PE
LHFCALC = True
HFSCREEN = 0.20787
PRECFOCK = Fast
```

```
       N       E                     dE             d eps       ncg     rms          rms(c)
DAV:   1    -0.296738535492E+03   -0.29674E+03   -0.22840E+00  4700   0.682E+01    0.828E-01
DAV:   2    -0.296844829480E+03   -0.10629E+00   -0.10255E+00  3988   0.641E+00    0.844E-01
DAV:   3    -0.296845030439E+03   -0.20096E-03   -0.41479E-02  3928   0.365E+00    0.611E-01
DAV:   4    -0.296843601191E+03    0.14292E-02   -0.11669E-02  2760   0.212E+00    0.406E-01
DAV:   5    -0.296843371743E+03    0.22945E-03   -0.31351E-03  1832   0.785E-01    0.286E-01
DAV:   6    -0.296843349805E+03    0.21938E-04   -0.21932E-03  1696   0.333E-01    0.210E-01
DAV:   7    -0.296843268530E+03    0.81275E-04   -0.61192E-04  1400   0.236E-01
   1 F= -.29684327E+03 E0= -.29684327E+03  d E =-.877350E-14
```

These are its levels at every point that was run.

```
 k-point     1 :       0.0000    0.0000    0.0000
  band No.  band energies     occupation
    167       0.0738      2.00000
    168       0.7967      2.00000
    169       4.6381      0.00000
    170       7.0456      0.00000
 k-point     2 :       0.2500    0.0000    0.0000
  band No.  band energies     occupation
    167      -0.1256      2.00000
    168       0.5936      2.00000
    169       5.5148      0.00000
    170       7.5149      0.00000
 k-point     3 :       0.5000    0.0000    0.0000
  band No.  band energies     occupation
    167       0.0146      2.00000
    168       0.2018      2.00000
    169       7.1464      0.00000
    170       7.2918      0.00000
 k-point     4 :       0.0000    0.3333    0.0000
  band No.  band energies     occupation
    167      -0.2157      2.00000
    168       0.1622      2.00000
    169       5.5209      0.00000
    170       7.2415      0.00000
 k-point     5 :       0.2500    0.3333    0.0000
  band No.  band energies     occupation
    167      -0.1608      2.00000
    168       0.1703      2.00000
    169       6.2141      0.00000
    170       7.6214      0.00000
 k-point     6 :       0.5000    0.3333    0.0000
  band No.  band energies     occupation
    167      -0.1364      2.00000
    168       0.0295      2.00000
    169       7.6882      0.00000
    170       7.8403      0.00000
 k-point     7 :      -0.2500    0.3333    0.0000
  band No.  band energies     occupation
    167      -0.1607      2.00000
    168       0.1705      2.00000
    169       6.2138      0.00000
    170       7.6219      0.00000
```

The valence top lies at Γ and the conduction bottom at Γ, so the gap is 4.6381 − 0.7967 = 3.841 eV. Among these points the least direct gap is 3.841 eV, at Γ. At the same settings the hybrid thus changes the gap by +1.361 eV. Those settings, with no rVV10, a lower cutoff and fewer points, take the gap from r²SCAN+rVV10's 2.436 to 2.480 eV, which no error bar here covers. Against the gap of the spectrum's own bands, HSE06's lies 3.8414 − 2.4360 = 1.4054 eV higher. Moving all their empty levels up by that puts their least direct gap at 2.436 + 1.405 = 3.84 eV.

For an error bar both were run again on a 3×2×1 mesh. First r²SCAN, then HSE06:

```
 k-point     1 :       0.0000    0.0000    0.0000
  band No.  band energies     occupation
    167       1.0846      2.00000
    168       1.7744      2.00000
    169       4.2510      0.00000
    170       6.6346      0.00000
```

```
 k-point     1 :       0.0000    0.0000    0.0000
  band No.  band energies     occupation
    167       0.0778      2.00000
    168       0.7968      2.00000
    169       4.6438      0.00000
    170       7.0479      0.00000
```

Here the gaps are 4.2510 − 1.7744 = 2.477 eV and 4.6438 − 0.7968 = 3.847 eV, so the hybrid's change is +1.370 eV. HSE06's gaps on the two meshes differ by |3.8414 − 3.8470| = 0.0056 eV.

Spin–orbit coupling was left out, since no p, d or f shell of arsenic or a heavier element makes up 5% of either band edge.

#### Which transitions are allowed

A transition's oscillator strength along an axis is f = ΔE |r|² / (ħ²/2m), with r the dipole between its two states, read from VASP's file WAVEDER. It is added up over degenerate levels, for one spin. ħ²/2m is 3.810 eV Å². Here and below, physical constants are CODATA's. V1 is the highest filled band and C1 the lowest empty one. Here a transition counts as allowed if f reaches 0.05 along some axis, as forbidden if it stays under 0.001, and as weak in between. These are the lowest at the points of the further run, among those from at most the 11 highest filled bands to at most the 7 lowest empty ones, with r²SCAN+rVV10's own energies.

At (0.083, 0.125, 0.25):

| ΔE (eV) | From | To | r² along x, y, z (Å²) | f along x | f along y | f along z | Kind |
| --- | --- | --- | --- | --- | --- | --- | --- |
| 2.828 | V1 (O p 60% and Zn d 34%) | C1 (Zn s 48%, O s 17%, O p 11% and F p 11%) | 0.0761, 0.8454, 0.0000 | 0.0565 | 0.6274 | 0.0000 | allowed |
| 3.458 | V2 (O p 52%, Zn d 31% and F p 11%) | C1 (Zn s 48%, O s 17%, O p 11% and F p 11%) | 0.7550, 0.0187, 0.0001 | 0.6852 | 0.0170 | 0.0001 | allowed |
| 3.854 | V3 (O p 37%, Zn d 37% and F p 19%) | C1 (Zn s 48%, O s 17%, O p 11% and F p 11%) | 0.0171, 0.0021, 0.0817 | 0.0173 | 0.0022 | 0.0827 | allowed |
| 3.918 | V4 (O p 45%, Zn d 34% and F p 13%) | C1 (Zn s 48%, O s 17%, O p 11% and F p 11%) | 0.0130, 0.0012, 0.2832 | 0.0133 | 0.0012 | 0.2912 | allowed |
| 4.073 | V5 (O p 48%, Zn d 30% and F p 13%) | C1 (Zn s 48%, O s 17%, O p 11% and F p 11%) | 0.0033, 0.0039, 0.0610 | 0.0035 | 0.0041 | 0.0652 | allowed |
| 4.116 | V6 (O p 37%, Zn d 37% and F p 20%) | C1 (Zn s 48%, O s 17%, O p 11% and F p 11%) | 0.0017, 0.0037, 0.0083 | 0.0019 | 0.0040 | 0.0089 | weak |
| 4.389 | V7 (Zn d 41%, F p 37% and O p 17%) | C1 (Zn s 48%, O s 17%, O p 11% and F p 11%) | 0.0016, 0.0037, 0.0078 | 0.0018 | 0.0043 | 0.0089 | weak |
| 4.464 | V8 (Zn d 39%, O p 29% and F p 24%) | C1 (Zn s 48%, O s 17%, O p 11% and F p 11%) | 0.0029, 0.0016, 0.0199 | 0.0034 | 0.0018 | 0.0233 | weak |
| 4.569 | V9 (Zn d 38%, O p 31% and F p 22%) | C1 (Zn s 48%, O s 17%, O p 11% and F p 11%) | 0.0029, 0.0011, 0.0134 | 0.0035 | 0.0013 | 0.0160 | weak |
| 4.651 | V10 (Zn d 40%, F p 32% and O p 21%) | C1 (Zn s 48%, O s 17%, O p 11% and F p 11%) | 0.0139, 0.0009, 0.0345 | 0.0169 | 0.0011 | 0.0421 | weak |
| 4.731 | V11 (Zn d 35%, F p 31% and O p 28%) | C1 (Zn s 48%, O s 17%, O p 11% and F p 11%) | 0.0519, 0.0053, 0.0041 | 0.0644 | 0.0066 | 0.0050 | allowed |
| 5.075 | V1 (O p 60% and Zn d 34%) | C2 (Zn s 42%, F s 17% and O p 16%) | 0.0001, 0.0005, 0.0208 | 0.0001 | 0.0006 | 0.0277 | weak |

At Γ:

| ΔE (eV) | From | To | r² along x, y, z (Å²) | f along x | f along y | f along z | Kind |
| --- | --- | --- | --- | --- | --- | --- | --- |
| 2.436 | V1 (O p 62% and Zn d 33%) | C1 (Zn s 52%, O s 19% and F p 11%) | 0.0000, 1.6878, 0.0000 | 0.0000 | 1.0791 | 0.0000 | allowed |
| 3.124 | V2 (O p 52%, Zn d 31% and F p 12%) | C1 (Zn s 52%, O s 19% and F p 11%) | 1.2042, 0.0000, 0.0000 | 0.9875 | 0.0000 | 0.0000 | allowed |
| 3.645 | V3 (Zn d 38%, O p 34% and F p 22%) | C1 (Zn s 52%, O s 19% and F p 11%) | 0.0239, 0.0000, 0.0049 | 0.0229 | 0.0000 | 0.0047 | weak |
| 3.704 | V4 (O p 56% and Zn d 28%) | C1 (Zn s 52%, O s 19% and F p 11%) | 0.0000, 0.0080, 0.0000 | 0.0000 | 0.0078 | 0.0000 | weak |
| 3.790 | V5 (O p 43%, Zn d 34% and F p 15%) | C1 (Zn s 52%, O s 19% and F p 11%) | 0.0052, 0.0000, 0.5063 | 0.0052 | 0.0000 | 0.5037 | allowed |
| 3.847 | V6 (O p 38%, Zn d 37% and F p 19%) | C1 (Zn s 52%, O s 19% and F p 11%) | 0.0000, 0.0095, 0.0000 | 0.0000 | 0.0096 | 0.0000 | weak |
| 4.095 | V7 (F p 51% and Zn d 45%) | C1 (Zn s 52%, O s 19% and F p 11%) | 0.0000, 0.0074, 0.0000 | 0.0000 | 0.0080 | 0.0000 | weak |
| 4.181 | V8 (Zn d 37%, O p 33% and F p 22%) | C1 (Zn s 52%, O s 19% and F p 11%) | 0.0066, 0.0000, 0.0238 | 0.0072 | 0.0000 | 0.0262 | weak |
| 4.359 | V9 (Zn d 39%, O p 33% and F p 20%) | C1 (Zn s 52%, O s 19% and F p 11%) | 0.0000, 0.0050, 0.0000 | 0.0000 | 0.0058 | 0.0000 | weak |
| 4.372 | V10 (Zn d 42%, O p 29% and F p 20%) | C1 (Zn s 52%, O s 19% and F p 11%) | 0.0033, 0.0000, 0.0241 | 0.0038 | 0.0000 | 0.0277 | weak |
| 4.494 | V11 (Zn d 33%, F p 32% and O p 28%) | C1 (Zn s 52%, O s 19% and F p 11%) | 0.0843, 0.0000, 0.0036 | 0.0994 | 0.0000 | 0.0043 | allowed |
| 4.815 | V1 (O p 62% and Zn d 33%) | C2 (Zn s 42%, O p 17% and F s 17%) | 0.0000, 0.0008, 0.0000 | 0.0000 | 0.0010 | 0.0000 | forbidden |

The lowest transition, at Γ, goes from O p 62% and Zn d 33% to Zn s 52%, O s 19% and F p 11%. It is allowed, with f = 1.079 along y.

#### The spectrum

These are rows of VASP's imaginary part, every 0.1 eV and then every 0.5, on the 6×4×2 mesh, from just under the gap, before any shift.

```
  frequency dependent IMAGINARY DIELECTRIC FUNCTION (independent particle, no local field effects) density-density
     E(ev)      X         Y         Z
    2.200000    0.000000    0.000000    0.000000
    2.300000    0.000000    0.000000    0.000000
    2.400000    0.000000    0.000000    0.000000
    2.500000    0.000003    0.000036    0.000000
    2.600000    0.000829    0.009192    0.000000
    2.700000    0.028876    0.320355    0.000003
    2.800000    0.136654    1.516077    0.000016
    2.900000    0.087815    0.974252    0.000010
    3.000000    0.007663    0.085012    0.000001
    3.100000    0.000095    0.001007    0.000000
    3.200000    0.001872    0.000048    0.000000
    3.300000    0.119847    0.002989    0.000020
    3.400000    1.041690    0.026189    0.000173
    3.500000    1.232227    0.057447    0.000210
    3.600000    0.245077    0.459245    0.000399
    3.700000    0.118160    1.046668    0.019847
    3.800000    0.065665    0.330807    0.254871
    3.900000    0.052890    0.019893    0.664945
    4.000000    0.023398    0.008168    0.372931
    4.100000    0.101755    0.022017    0.152171
    4.200000    0.560049    0.055872    0.174601
    4.300000    0.572744    0.062104    0.509004
    4.400000    0.251828    0.036725    0.357340
    4.500000    0.088867    0.021675    0.134963
    4.600000    0.250600    0.057665    0.315172
    4.700000    0.701746    0.151571    0.551845
    4.800000    0.680660    0.195161    0.320899
    4.900000    0.193678    0.187907    0.198217
    5.000000    0.076831    0.605784    0.303754
    5.100000    0.105824    0.387036    0.390697
    5.200000    0.124121    0.078619    0.400786
    5.300000    0.116432    0.065699    0.387065
    5.400000    0.204438    0.118723    0.315118
    5.500000    0.236289    0.154858    0.322381
    5.600000    0.123675    0.077866    0.232193
    5.700000    0.107275    0.066224    0.245957
    5.800000    0.286711    0.127928    0.344394
    5.900000    0.345255    0.166446    0.633294
    6.000000    0.368021    0.206093    0.545732
    6.100000    0.725437    0.253855    0.356428
    6.200000    0.818083    0.290074    0.581371
    6.300000    0.512204    0.440234    0.668681
    6.400000    0.216710    0.575695    0.388777
    6.500000    0.166189    0.816711    0.485865
    6.600000    0.206791    0.611386    0.444214
    6.700000    0.369808    0.445596    0.354546
    6.800000    0.542649    0.313860    0.543799
    6.900000    0.555503    0.258449    0.739209
    7.000000    0.399347    0.236105    0.487096
    7.100000    0.307630    0.294714    0.433196
    7.200000    0.240490    0.262641    0.548275
    7.300000    0.357449    0.342674    0.547249
    7.400000    0.647157    0.533721    0.548481
    7.500000    0.585390    0.661924    0.478719
    7.600000    0.559831    0.593944    0.524138
    7.700000    0.707541    0.650715    0.621213
    7.800000    0.850365    0.890506    0.662157
    7.900000    0.814409    0.774880    0.697569
    8.000000    0.840849    0.625842    0.744041
    8.100000    0.913126    0.692160    0.756217
    8.200000    0.779474    0.785817    0.719644
    8.300000    0.792109    0.879113    0.822837
    8.400000    1.058492    1.028697    1.177764
    8.500000    1.089753    0.863228    1.210706
    8.600000    1.223021    0.734315    0.971357
    8.700000    1.330733    1.071226    1.029576
    8.800000    1.178815    1.274253    1.157522
    8.900000    1.179010    1.052042    1.286405
    9.000000    1.155649    0.997791    1.408123
    9.100000    1.154419    1.333679    1.199974
    9.200000    1.156232    1.416393    1.049764
    9.300000    1.239905    1.286745    1.126180
    9.400000    1.210248    1.272249    1.208388
    9.500000    1.233033    1.210005    1.306115
    9.600000    1.178303    1.218272    1.197871
    9.700000    1.117055    1.480599    1.199909
    9.800000    1.106117    1.421537    1.407726
    9.900000    1.195317    1.150683    1.368690
   10.000000    1.223829    1.191443    1.223948
   10.100000    1.160102    1.397950    1.247462
   10.200000    1.112441    1.354614    1.107556
   10.300000    1.232630    1.375359    1.029117
   10.400000    1.173575    1.361455    1.209686
   10.500000    1.198915    1.155223    1.381282
   10.600000    1.326789    1.108957    1.302737
   10.700000    1.222986    1.221007    1.157489
   10.800000    1.123409    1.323383    1.155220
   10.900000    1.053207    1.225778    1.164883
   11.000000    1.110027    1.249794    1.182233
   11.100000    1.186326    1.473376    1.149742
   11.200000    1.241719    1.436131    1.243333
   11.300000    1.294856    1.275909    1.413413
   11.400000    1.475369    1.184039    1.386755
   11.500000    1.385187    1.205254    1.179536
   11.600000    1.344448    1.419948    1.242575
   11.700000    1.479113    1.458289    1.443495
   11.800000    1.376795    1.354982    1.314781
   11.900000    1.240403    1.315402    1.203844
   12.000000    1.286130    1.294234    1.186963
   12.100000    1.320309    1.399643    1.184489
   12.200000    1.308213    1.510660    1.303087
   12.300000    1.302246    1.614865    1.415982
   12.400000    1.361674    1.801076    1.461783
   12.500000    1.343459    1.898424    1.431521
   13.000000    1.422292    1.539359    1.516906
   13.500000    1.435814    1.764830    1.458075
   14.000000    1.597953    1.805380    1.346139
   14.500000    1.524782    1.869211    1.458632
   15.000000    1.509911    1.632986    1.463064
   15.500000    1.370237    1.699357    1.385224
   16.000000    1.369507    1.866977    1.277313
   16.500000    1.275724    2.133184    1.328086
   17.000000    1.323630    1.472369    1.447929
   17.500000    1.442117    1.495436    1.708223
   18.000000    1.616972    1.401958    1.692917
   18.500000    1.848501    1.417311    1.758599
   19.000000    1.846094    1.354207    1.708646
   19.500000    1.771876    1.428981    1.671623
   20.000000    1.646802    1.594096    1.646212
   20.500000    1.705840    1.449307    1.639915
   21.000000    1.295100    1.390177    1.451107
   21.500000    1.194069    1.248877    1.278582
   22.000000    1.040337    1.000776    1.135987
   22.500000    0.977737    1.079733    0.946424
   23.000000    0.822052    0.868035    0.867458
   23.500000    0.734898    0.783715    0.811803
```

Every transition under 30 eV was moved up by the 1.405 eV that brings the gap to HSE06's, with its dipole kept, and ε₁ was found again. That takes the mean static permittivity from 2.23 to 2.09, with principal values from 2.07 to 2.12.

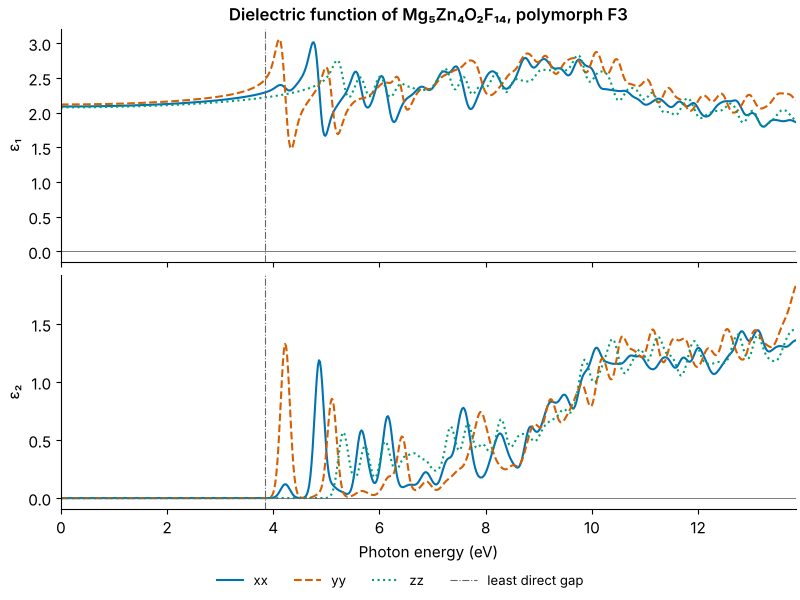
The real (top) and imaginary (bottom) diagonal parts of the dielectric tensor from independent transitions in r²SCAN+rVV10, moved up by 1.41 eV to HSE06's gap, smoothed by 0.05 eV.

The table gives the tensor that results, in the axes above, each value as a mean over 0.02 eV. The complex index is n + ik = √ε, the absorption coefficient is α = 4πk/λ, and the reflectance face on is |(√ε − 1)/(√ε + 1)|². In the table n, k and α are those of the mean of the tensor's diagonal, and R is the mean over its three principal polarisations.

| Energy (eV) | ε₁ xx | ε₁ yy | ε₁ zz | ε₁ xz | ε₂ xx | ε₂ yy | ε₂ zz | ε₂ xz | n | k | α (1/µm) | R (%) |
| --- | --- | --- | --- | --- | --- | --- | --- | --- | --- | --- | --- | --- |
| 0.0 | 2.09 | 2.12 | 2.08 | -0.01 | 0.00 | 0.00 | 0.00 | 0.00 | 1.447 | 0.000 | 0.00 | 3.3 |
| 0.5 | 2.09 | 2.12 | 2.08 | -0.01 | 0.00 | 0.00 | 0.00 | 0.00 | 1.448 | 0.000 | 0.00 | 3.4 |
| 1.0 | 2.10 | 2.13 | 2.08 | -0.01 | 0.00 | 0.00 | 0.00 | 0.00 | 1.450 | 0.000 | 0.00 | 3.4 |
| 1.5 | 2.11 | 2.14 | 2.09 | -0.01 | 0.00 | 0.00 | 0.00 | 0.00 | 1.454 | 0.000 | 0.00 | 3.4 |
| 2.0 | 2.13 | 2.16 | 2.11 | -0.01 | 0.00 | 0.00 | 0.00 | 0.00 | 1.460 | 0.000 | 0.00 | 3.5 |
| 2.5 | 2.15 | 2.19 | 2.13 | -0.01 | 0.00 | 0.00 | 0.00 | 0.00 | 1.468 | 0.000 | 0.00 | 3.6 |
| 2.9 | 2.17 | 2.22 | 2.15 | -0.01 | 0.00 | 0.00 | 0.00 | 0.00 | 1.477 | 0.000 | 0.00 | 3.7 |
| 3.0 | 2.18 | 2.23 | 2.15 | -0.01 | 0.00 | 0.00 | 0.00 | 0.00 | 1.480 | 0.000 | 0.00 | 3.7 |
| 3.1 | 2.19 | 2.25 | 2.16 | -0.01 | 0.00 | 0.00 | 0.00 | 0.00 | 1.483 | 0.000 | 0.00 | 3.8 |
| 3.2 | 2.20 | 2.26 | 2.17 | -0.01 | 0.00 | 0.00 | 0.00 | 0.00 | 1.486 | 0.000 | 0.00 | 3.8 |
| 3.3 | 2.21 | 2.28 | 2.17 | -0.01 | 0.00 | 0.00 | 0.00 | 0.00 | 1.490 | 0.000 | 0.00 | 3.9 |
| 3.4 | 2.22 | 2.30 | 2.18 | -0.01 | 0.00 | 0.00 | 0.00 | 0.00 | 1.494 | 0.000 | 0.00 | 3.9 |
| 3.5 | 2.23 | 2.32 | 2.19 | -0.01 | 0.00 | 0.00 | 0.00 | 0.00 | 1.499 | 0.000 | 0.00 | 4.0 |
| 3.6 | 2.25 | 2.35 | 2.20 | -0.01 | 0.00 | 0.00 | 0.00 | 0.00 | 1.505 | 0.000 | 0.00 | 4.1 |
| 3.7 | 2.26 | 2.39 | 2.21 | -0.01 | 0.00 | 0.00 | 0.00 | 0.00 | 1.512 | 0.000 | 0.00 | 4.1 |
| 3.8 | 2.28 | 2.44 | 2.21 | -0.01 | 0.00 | 0.00 | 0.00 | 0.00 | 1.521 | 0.000 | 0.00 | 4.3 |
| 3.9 | 2.31 | 2.53 | 2.23 | -0.01 | 0.00 | 0.00 | 0.00 | 0.00 | 1.534 | 0.000 | 0.00 | 4.4 |
| 4.0 | 2.34 | 2.71 | 2.24 | -0.01 | 0.00 | 0.01 | 0.00 | 0.00 | 1.559 | 0.001 | 0.05 | 4.8 |
| 4.1 | 2.40 | 3.16 | 2.25 | -0.01 | 0.03 | 0.35 | 0.00 | 0.00 | 1.614 | 0.039 | 1.62 | 5.5 |
| 4.2 | 2.39 | 2.70 | 2.26 | -0.01 | 0.14 | 1.53 | 0.00 | 0.00 | 1.575 | 0.176 | 7.50 | 6.0 |
| 4.3 | 2.30 | 1.34 | 2.28 | -0.01 | 0.08 | 0.94 | 0.00 | 0.00 | 1.409 | 0.121 | 5.28 | 4.1 |
| 4.4 | 2.37 | 1.63 | 2.29 | -0.01 | 0.01 | 0.08 | 0.00 | 0.00 | 1.449 | 0.010 | 0.45 | 3.4 |
| 4.5 | 2.46 | 1.96 | 2.31 | -0.01 | 0.00 | 0.00 | 0.00 | 0.00 | 1.498 | 0.000 | 0.01 | 4.0 |
| 4.6 | 2.60 | 2.10 | 2.33 | -0.01 | 0.00 | 0.00 | 0.00 | 0.00 | 1.531 | 0.000 | 0.01 | 4.4 |
| 4.7 | 2.92 | 2.21 | 2.36 | -0.01 | 0.10 | 0.00 | 0.00 | 0.00 | 1.580 | 0.011 | 0.51 | 5.0 |
| 4.8 | 3.11 | 2.32 | 2.39 | -0.01 | 0.95 | 0.02 | 0.00 | 0.01 | 1.617 | 0.101 | 4.90 | 5.9 |
| 4.9 | 1.83 | 2.46 | 2.43 | -0.03 | 1.29 | 0.05 | 0.00 | 0.02 | 1.504 | 0.149 | 7.38 | 5.3 |
| 5.0 | 1.63 | 2.76 | 2.49 | -0.03 | 0.28 | 0.36 | 0.00 | 0.00 | 1.517 | 0.070 | 3.55 | 4.4 |
| 5.1 | 1.98 | 2.24 | 2.61 | -0.03 | 0.12 | 1.04 | 0.01 | 0.00 | 1.514 | 0.130 | 6.70 | 4.9 |
| 5.2 | 2.10 | 1.57 | 2.81 | -0.05 | 0.07 | 0.44 | 0.22 | -0.01 | 1.473 | 0.082 | 4.34 | 3.9 |
| 5.3 | 2.21 | 1.86 | 2.57 | -0.03 | 0.06 | 0.03 | 0.66 | -0.05 | 1.490 | 0.083 | 4.46 | 4.1 |
| 5.4 | 2.32 | 2.05 | 2.16 | 0.01 | 0.03 | 0.01 | 0.40 | -0.04 | 1.476 | 0.049 | 2.68 | 3.8 |
| 5.5 | 2.55 | 2.14 | 2.30 | 0.03 | 0.09 | 0.02 | 0.16 | -0.02 | 1.527 | 0.030 | 1.67 | 4.4 |
| 5.6 | 2.61 | 2.20 | 2.52 | 0.04 | 0.53 | 0.05 | 0.19 | 0.05 | 1.566 | 0.082 | 4.66 | 5.0 |
| 5.7 | 2.12 | 2.21 | 2.46 | -0.10 | 0.59 | 0.06 | 0.50 | 0.07 | 1.510 | 0.128 | 7.37 | 4.5 |
| 5.8 | 2.05 | 2.24 | 2.18 | -0.07 | 0.27 | 0.04 | 0.36 | -0.09 | 1.471 | 0.075 | 4.41 | 3.8 |
| 5.9 | 2.25 | 2.31 | 2.33 | 0.00 | 0.09 | 0.02 | 0.13 | -0.02 | 1.515 | 0.027 | 1.61 | 4.2 |
| 6.0 | 2.53 | 2.39 | 2.57 | -0.08 | 0.22 | 0.05 | 0.28 | -0.03 | 1.582 | 0.058 | 3.51 | 5.1 |
| 6.1 | 2.51 | 2.45 | 2.39 | 0.01 | 0.66 | 0.14 | 0.56 | -0.15 | 1.572 | 0.144 | 8.93 | 5.4 |
| 6.2 | 1.94 | 2.41 | 2.18 | 0.13 | 0.72 | 0.20 | 0.35 | 0.01 | 1.482 | 0.143 | 8.98 | 4.2 |
| 6.3 | 1.84 | 2.53 | 2.32 | -0.02 | 0.23 | 0.20 | 0.21 | 0.08 | 1.495 | 0.071 | 4.56 | 4.0 |
| 6.4 | 2.08 | 2.44 | 2.44 | -0.05 | 0.08 | 0.60 | 0.31 | -0.02 | 1.528 | 0.108 | 7.03 | 4.6 |
| 6.5 | 2.20 | 1.97 | 2.38 | 0.00 | 0.11 | 0.39 | 0.38 | -0.04 | 1.482 | 0.098 | 6.45 | 4.0 |
| 6.6 | 2.25 | 2.12 | 2.37 | 0.02 | 0.12 | 0.08 | 0.37 | 0.01 | 1.501 | 0.063 | 4.23 | 4.1 |
| 6.7 | 2.33 | 2.28 | 2.32 | -0.04 | 0.11 | 0.06 | 0.39 | 0.01 | 1.520 | 0.062 | 4.24 | 4.4 |
| 6.8 | 2.40 | 2.37 | 2.33 | -0.03 | 0.19 | 0.11 | 0.33 | -0.04 | 1.539 | 0.068 | 4.71 | 4.6 |
| 6.9 | 2.32 | 2.34 | 2.32 | 0.02 | 0.24 | 0.16 | 0.33 | -0.04 | 1.527 | 0.079 | 5.56 | 4.5 |
| 7.0 | 2.34 | 2.35 | 2.37 | 0.03 | 0.13 | 0.08 | 0.24 | 0.00 | 1.534 | 0.049 | 3.49 | 4.5 |
| 7.1 | 2.49 | 2.46 | 2.48 | 0.04 | 0.10 | 0.06 | 0.24 | 0.04 | 1.575 | 0.043 | 3.06 | 5.0 |
| 7.2 | 2.62 | 2.54 | 2.64 | -0.03 | 0.26 | 0.12 | 0.32 | 0.12 | 1.614 | 0.073 | 5.32 | 5.6 |
| 7.3 | 2.55 | 2.56 | 2.61 | -0.17 | 0.36 | 0.17 | 0.63 | 0.01 | 1.609 | 0.119 | 8.81 | 5.7 |
| 7.4 | 2.67 | 2.61 | 2.29 | -0.06 | 0.37 | 0.20 | 0.57 | -0.08 | 1.592 | 0.120 | 9.01 | 5.5 |
| 7.5 | 2.65 | 2.63 | 2.41 | -0.04 | 0.70 | 0.25 | 0.35 | -0.03 | 1.607 | 0.136 | 10.33 | 5.7 |
| 7.6 | 2.28 | 2.70 | 2.57 | -0.12 | 0.82 | 0.28 | 0.57 | -0.03 | 1.597 | 0.174 | 13.42 | 5.8 |
| 7.7 | 2.00 | 2.77 | 2.27 | -0.05 | 0.53 | 0.43 | 0.67 | -0.19 | 1.542 | 0.176 | 13.76 | 5.1 |
| 7.8 | 2.13 | 2.74 | 2.29 | 0.08 | 0.23 | 0.59 | 0.40 | -0.10 | 1.550 | 0.131 | 10.36 | 4.9 |
| 7.9 | 2.33 | 2.52 | 2.40 | 0.06 | 0.17 | 0.80 | 0.47 | -0.04 | 1.563 | 0.153 | 12.27 | 5.3 |
| 8.0 | 2.51 | 2.26 | 2.34 | 0.03 | 0.20 | 0.63 | 0.45 | -0.01 | 1.546 | 0.138 | 11.19 | 5.0 |
| 8.1 | 2.61 | 2.24 | 2.45 | 0.03 | 0.36 | 0.46 | 0.36 | -0.04 | 1.565 | 0.125 | 10.27 | 5.1 |
| 8.2 | 2.58 | 2.31 | 2.63 | 0.05 | 0.52 | 0.32 | 0.53 | 0.00 | 1.590 | 0.143 | 11.92 | 5.5 |
| 8.3 | 2.39 | 2.40 | 2.39 | -0.01 | 0.58 | 0.26 | 0.74 | 0.03 | 1.557 | 0.169 | 14.25 | 5.2 |
| 8.4 | 2.33 | 2.52 | 2.26 | -0.03 | 0.41 | 0.24 | 0.50 | -0.04 | 1.544 | 0.124 | 10.55 | 4.8 |
| 8.5 | 2.42 | 2.59 | 2.45 | 0.03 | 0.31 | 0.30 | 0.42 | -0.05 | 1.580 | 0.108 | 9.33 | 5.2 |
| 8.6 | 2.56 | 2.65 | 2.49 | 0.03 | 0.24 | 0.26 | 0.54 | 0.00 | 1.605 | 0.108 | 9.44 | 5.6 |
| 8.7 | 2.79 | 2.82 | 2.46 | 0.01 | 0.34 | 0.33 | 0.55 | 0.00 | 1.645 | 0.125 | 10.99 | 6.2 |
| 8.8 | 2.77 | 2.87 | 2.45 | 0.00 | 0.63 | 0.51 | 0.55 | 0.01 | 1.651 | 0.171 | 15.24 | 6.4 |
| 8.9 | 2.61 | 2.78 | 2.48 | -0.03 | 0.59 | 0.66 | 0.48 | 0.01 | 1.629 | 0.177 | 15.96 | 6.2 |
| 9.0 | 2.72 | 2.70 | 2.61 | -0.06 | 0.56 | 0.60 | 0.52 | -0.05 | 1.645 | 0.171 | 15.56 | 6.3 |
| 9.1 | 2.80 | 2.85 | 2.62 | 0.02 | 0.70 | 0.64 | 0.62 | -0.09 | 1.671 | 0.196 | 18.04 | 6.8 |
| 9.2 | 2.70 | 2.75 | 2.61 | 0.07 | 0.84 | 0.89 | 0.66 | -0.01 | 1.657 | 0.241 | 22.51 | 6.9 |
| 9.3 | 2.62 | 2.52 | 2.61 | -0.02 | 0.82 | 0.79 | 0.68 | 0.04 | 1.625 | 0.235 | 22.10 | 6.4 |
| 9.4 | 2.66 | 2.61 | 2.65 | -0.08 | 0.85 | 0.63 | 0.74 | -0.07 | 1.641 | 0.225 | 21.43 | 6.6 |
| 9.5 | 2.56 | 2.74 | 2.59 | 0.04 | 0.92 | 0.69 | 0.77 | -0.12 | 1.640 | 0.242 | 23.27 | 6.7 |
| 9.6 | 2.53 | 2.78 | 2.66 | 0.04 | 0.78 | 0.77 | 0.72 | -0.01 | 1.646 | 0.230 | 22.37 | 6.7 |
| 9.7 | 2.75 | 2.79 | 2.83 | -0.03 | 0.78 | 0.88 | 0.81 | -0.06 | 1.689 | 0.244 | 23.98 | 7.3 |
| 9.8 | 2.76 | 2.69 | 2.81 | 0.05 | 1.05 | 1.02 | 1.15 | -0.12 | 1.690 | 0.317 | 31.52 | 7.9 |
| 9.9 | 2.66 | 2.53 | 2.48 | 0.11 | 1.09 | 0.88 | 1.21 | -0.06 | 1.631 | 0.325 | 32.63 | 7.2 |
| 10.0 | 2.66 | 2.76 | 2.43 | 0.15 | 1.21 | 0.74 | 0.99 | -0.04 | 1.646 | 0.297 | 30.15 | 7.2 |
| 10.1 | 2.44 | 2.93 | 2.59 | 0.14 | 1.34 | 1.05 | 1.02 | 0.10 | 1.664 | 0.341 | 34.88 | 7.8 |
| 10.2 | 2.33 | 2.66 | 2.59 | 0.05 | 1.18 | 1.26 | 1.15 | 0.11 | 1.632 | 0.366 | 37.86 | 7.6 |
| 10.3 | 2.34 | 2.51 | 2.56 | -0.05 | 1.18 | 1.06 | 1.28 | 0.14 | 1.613 | 0.364 | 37.97 | 7.3 |
| 10.4 | 2.33 | 2.73 | 2.33 | -0.13 | 1.15 | 1.00 | 1.42 | -0.01 | 1.612 | 0.369 | 38.89 | 7.4 |
| 10.5 | 2.31 | 2.80 | 2.14 | -0.02 | 1.16 | 1.33 | 1.21 | -0.07 | 1.600 | 0.384 | 40.91 | 7.4 |
| 10.6 | 2.32 | 2.48 | 2.25 | 0.01 | 1.16 | 1.42 | 1.05 | -0.05 | 1.580 | 0.383 | 41.16 | 7.1 |
| 10.7 | 2.29 | 2.42 | 2.37 | 0.01 | 1.24 | 1.28 | 1.12 | -0.02 | 1.583 | 0.383 | 41.54 | 7.1 |
| 10.8 | 2.21 | 2.39 | 2.35 | 0.01 | 1.22 | 1.28 | 1.21 | -0.07 | 1.572 | 0.393 | 42.99 | 7.1 |
| 10.9 | 2.19 | 2.37 | 2.28 | 0.07 | 1.24 | 1.22 | 1.31 | -0.04 | 1.562 | 0.402 | 44.43 | 7.1 |
| 11.0 | 2.10 | 2.48 | 2.15 | 0.07 | 1.18 | 1.21 | 1.21 | -0.01 | 1.546 | 0.387 | 43.17 | 6.8 |
| 11.1 | 2.14 | 2.46 | 2.31 | 0.06 | 1.11 | 1.45 | 1.19 | 0.04 | 1.569 | 0.399 | 44.84 | 7.1 |
| 11.2 | 2.19 | 2.16 | 2.24 | 0.02 | 1.11 | 1.44 | 1.40 | 0.05 | 1.543 | 0.426 | 48.38 | 7.2 |
| 11.3 | 2.20 | 2.15 | 2.03 | -0.02 | 1.20 | 1.17 | 1.38 | 0.02 | 1.515 | 0.412 | 47.22 | 6.7 |
| 11.4 | 2.12 | 2.37 | 2.00 | -0.01 | 1.22 | 1.18 | 1.23 | -0.02 | 1.523 | 0.397 | 45.83 | 6.6 |
| 11.5 | 2.06 | 2.33 | 2.01 | 0.02 | 1.16 | 1.39 | 1.24 | -0.05 | 1.519 | 0.416 | 48.52 | 6.8 |
| 11.6 | 2.16 | 2.20 | 1.94 | 0.07 | 1.10 | 1.36 | 1.12 | -0.01 | 1.502 | 0.397 | 46.67 | 6.4 |
| 11.7 | 2.15 | 2.19 | 2.11 | 0.05 | 1.23 | 1.37 | 1.02 | 0.04 | 1.520 | 0.398 | 47.21 | 6.6 |
| 11.8 | 2.07 | 2.04 | 2.24 | 0.00 | 1.18 | 1.36 | 1.20 | 0.06 | 1.512 | 0.412 | 49.32 | 6.7 |
| 11.9 | 2.17 | 2.03 | 2.12 | -0.03 | 1.18 | 1.16 | 1.37 | 0.02 | 1.508 | 0.411 | 49.61 | 6.6 |
| 12.0 | 2.06 | 2.17 | 1.91 | -0.02 | 1.33 | 1.12 | 1.31 | -0.01 | 1.492 | 0.420 | 51.08 | 6.6 |
| 12.1 | 1.94 | 2.28 | 1.94 | -0.01 | 1.23 | 1.22 | 1.16 | -0.03 | 1.489 | 0.405 | 49.63 | 6.4 |
| 12.2 | 1.94 | 2.19 | 1.99 | 0.04 | 1.13 | 1.32 | 1.16 | -0.03 | 1.484 | 0.404 | 49.97 | 6.3 |
| 12.3 | 2.05 | 2.15 | 2.02 | 0.05 | 1.05 | 1.23 | 1.16 | 0.03 | 1.491 | 0.385 | 47.96 | 6.1 |
| 12.4 | 2.14 | 2.28 | 2.02 | -0.01 | 1.11 | 1.24 | 1.18 | 0.06 | 1.516 | 0.389 | 48.88 | 6.5 |
| 12.5 | 2.17 | 2.25 | 2.06 | -0.06 | 1.18 | 1.46 | 1.15 | 0.02 | 1.527 | 0.414 | 52.43 | 6.8 |
| 12.6 | 2.16 | 2.02 | 2.15 | -0.06 | 1.24 | 1.44 | 1.23 | -0.04 | 1.515 | 0.431 | 55.08 | 7.0 |
| 12.7 | 2.20 | 1.99 | 2.09 | -0.02 | 1.30 | 1.28 | 1.41 | -0.08 | 1.512 | 0.439 | 56.57 | 7.0 |
| 12.8 | 2.10 | 2.07 | 1.86 | 0.04 | 1.47 | 1.19 | 1.40 | -0.08 | 1.489 | 0.455 | 59.00 | 7.0 |
| 12.9 | 1.93 | 2.23 | 1.87 | 0.06 | 1.38 | 1.20 | 1.19 | -0.04 | 1.481 | 0.424 | 55.50 | 6.5 |
| 13.0 | 2.01 | 2.27 | 2.06 | 0.05 | 1.34 | 1.41 | 1.23 | -0.03 | 1.517 | 0.437 | 57.58 | 7.0 |
| 13.1 | 1.96 | 2.10 | 1.96 | 0.07 | 1.47 | 1.46 | 1.44 | -0.03 | 1.498 | 0.487 | 64.68 | 7.5 |
| 13.2 | 1.77 | 2.05 | 1.78 | 0.08 | 1.39 | 1.36 | 1.33 | 0.02 | 1.445 | 0.470 | 62.93 | 6.8 |
| 13.3 | 1.83 | 2.09 | 1.83 | 0.03 | 1.25 | 1.32 | 1.21 | 0.04 | 1.451 | 0.434 | 58.47 | 6.3 |
| 13.4 | 1.90 | 2.17 | 1.89 | 0.02 | 1.28 | 1.29 | 1.18 | 0.02 | 1.473 | 0.424 | 57.63 | 6.4 |
| 13.5 | 1.89 | 2.29 | 1.98 | 0.02 | 1.31 | 1.39 | 1.18 | 0.00 | 1.497 | 0.432 | 59.07 | 6.8 |
| 13.6 | 1.87 | 2.27 | 2.06 | 0.03 | 1.31 | 1.51 | 1.30 | 0.00 | 1.508 | 0.455 | 62.70 | 7.2 |
| 13.7 | 1.90 | 2.28 | 2.00 | 0.02 | 1.30 | 1.61 | 1.42 | 0.01 | 1.512 | 0.477 | 66.18 | 7.5 |
| 13.8 | 1.88 | 2.22 | 1.91 | 0.04 | 1.36 | 1.79 | 1.46 | -0.02 | 1.505 | 0.511 | 71.44 | 7.9 |
| 14.0 | 1.83 | 1.77 | 1.81 | 0.05 | 1.33 | 1.74 | 1.38 | 0.08 | 1.438 | 0.515 | 73.07 | 7.4 |
| 14.5 | 1.89 | 1.87 | 1.76 | 0.06 | 1.49 | 1.51 | 1.48 | 0.00 | 1.451 | 0.515 | 75.61 | 7.5 |
| 15.0 | 1.82 | 1.75 | 1.59 | -0.02 | 1.44 | 1.67 | 1.46 | 0.02 | 1.416 | 0.538 | 81.76 | 7.6 |
| 15.5 | 1.50 | 1.53 | 1.61 | 0.02 | 1.54 | 1.76 | 1.37 | 0.02 | 1.369 | 0.568 | 89.21 | 7.7 |
| 16.0 | 1.43 | 1.53 | 1.45 | -0.01 | 1.46 | 1.81 | 1.41 | -0.03 | 1.343 | 0.580 | 94.13 | 7.8 |
| 16.5 | 1.38 | 1.34 | 1.42 | 0.03 | 1.53 | 1.64 | 1.47 | 0.05 | 1.314 | 0.588 | 98.36 | 7.8 |
| 17.0 | 1.34 | 1.44 | 1.35 | 0.03 | 1.38 | 1.71 | 1.37 | 0.10 | 1.304 | 0.570 | 98.20 | 7.4 |
| 17.5 | 1.24 | 1.03 | 1.37 | -0.07 | 1.32 | 1.81 | 1.25 | -0.03 | 1.247 | 0.586 | 103.91 | 7.6 |
| 18.0 | 1.35 | 0.85 | 1.52 | -0.04 | 1.31 | 2.03 | 1.37 | 0.02 | 1.273 | 0.617 | 112.61 | 8.6 |
| 18.5 | 1.40 | 0.86 | 1.42 | 0.02 | 1.33 | 1.52 | 1.46 | -0.06 | 1.248 | 0.576 | 107.98 | 7.6 |
| 19.0 | 1.44 | 0.81 | 1.29 | 0.05 | 1.49 | 1.51 | 1.68 | -0.03 | 1.251 | 0.623 | 120.06 | 8.6 |
| 19.5 | 1.34 | 0.87 | 1.13 | 0.02 | 1.64 | 1.42 | 1.68 | 0.06 | 1.234 | 0.640 | 126.45 | 8.7 |
| 20.0 | 1.12 | 0.76 | 0.97 | -0.03 | 1.85 | 1.40 | 1.73 | 0.00 | 1.195 | 0.694 | 140.71 | 9.9 |
| 20.5 | 0.86 | 0.78 | 0.84 | -0.02 | 1.85 | 1.34 | 1.73 | 0.02 | 1.154 | 0.710 | 147.52 | 10.2 |
| 21.0 | 0.65 | 0.76 | 0.72 | 0.00 | 1.79 | 1.40 | 1.70 | 0.02 | 1.115 | 0.730 | 155.31 | 10.9 |
| 21.5 | 0.48 | 0.58 | 0.52 | -0.03 | 1.63 | 1.57 | 1.60 | -0.01 | 1.051 | 0.761 | 165.93 | 12.2 |
| 22.0 | 0.17 | 0.45 | 0.38 | 0.07 | 1.63 | 1.43 | 1.62 | 0.02 | 0.981 | 0.795 | 177.20 | 13.9 |
| 22.5 | 0.20 | 0.26 | 0.20 | -0.03 | 1.28 | 1.35 | 1.37 | 0.08 | 0.886 | 0.753 | 171.82 | 14.1 |
| 23.0 | 0.18 | 0.13 | 0.23 | -0.06 | 1.16 | 1.19 | 1.29 | 0.02 | 0.839 | 0.724 | 168.87 | 14.1 |
| 23.5 | 0.18 | 0.20 | 0.13 | -0.03 | 1.04 | 0.97 | 1.11 | -0.03 | 0.783 | 0.664 | 158.26 | 13.5 |
| 24.0 | 0.15 | 0.13 | 0.19 | -0.06 | 0.98 | 1.06 | 0.94 | -0.02 | 0.763 | 0.653 | 158.78 | 13.7 |
| 24.5 | 0.19 | 0.09 | 0.17 | -0.01 | 0.82 | 0.83 | 0.87 | -0.03 | 0.708 | 0.593 | 147.24 | 13.4 |
| 25.0 | 0.21 | 0.14 | 0.18 | -0.02 | 0.73 | 0.76 | 0.79 | -0.01 | 0.692 | 0.549 | 139.11 | 12.5 |

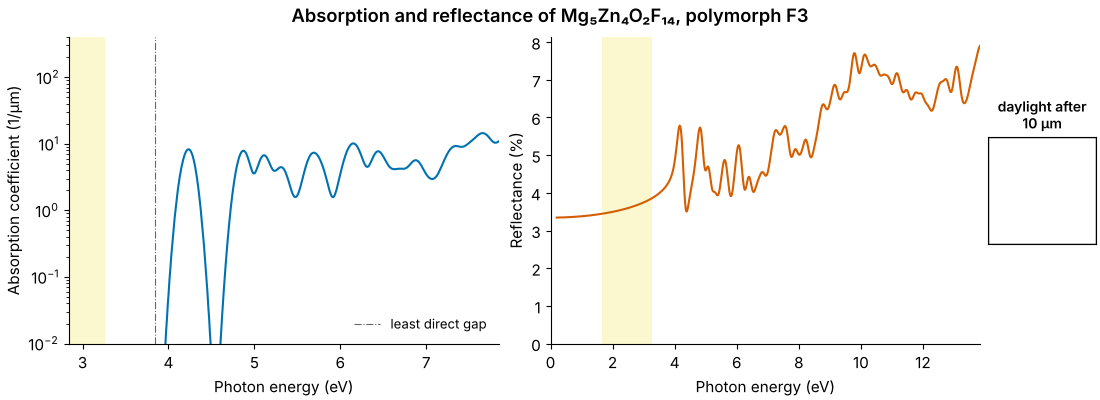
The absorption coefficient of the mean permittivity (left), and the reflectance face on as a mean over polarisations, smoothed by 0.05 eV (middle), moved up by 1.41 eV to HSE06's gap. Yellow marks the visible range. The square is the colour of daylight after 10 µm of the crystal, with no loss to reflection.

Daylight that has passed 10 µm of the crystal has the CIELAB coordinates L* 100, a* 0, b* 0, which is colourless. With no shift it has L* 99, a* -26, b* 82, which is yellow. Daylight and the eye are the CIE's standards, D65 and the observer of 1931. Excitons, which are left out, absorb below the gap, and so could colour it.

These are the most prominent peaks of the mean ε₂ between bands below 14 eV, after smoothing by 0.1 eV. The shares are those of the transitions within 0.25 eV of each, by the shells on which they start and end.

| Energy (eV) | ε₂ | Largest shares |
| --- | --- | --- |
| 4.22 | 0.34 | many pairs of shells |
| 4.92 | 0.33 | O p → Zn s 24%, Zn d → Zn s 14% and O p → O s 8% |
| 5.70 | 0.28 | O p → Zn s 19% and Zn d → Zn s 16% |
| 6.16 | 0.37 | O p → Zn s 19%, Zn d → Zn s 14% and O p → O p 10% |
| 7.64 | 0.51 | Zn d → Zn s 13%, F p → Zn s 13% and O p → Zn s 13% |

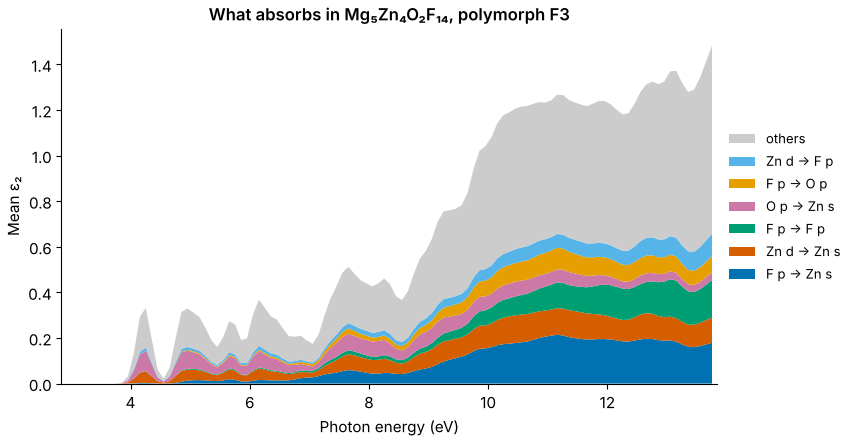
The mean ε₂, moved up by 1.41 eV to HSE06's gap, smoothed by 0.1 eV and split by the shells on which its transitions start and end. The shares are those at the coarser mesh's points, by the states' weights in the atoms' spheres.

#### Energy loss and films

A fast electron loses energy in proportion to −Im(1/ε), which peaks at a plasmon, where ε₁ passes through zero. A peak at which ε₁ stays far from zero comes from transitions between bands, and the main plasmon can lie above the range shown. Local fields, which are left out, move such peaks, and transitions above 30 eV count here only by their static part. The curve is highest near the end of its range, and isn't reliable there, since local fields can damp such a rise strongly and the calculated bands are running out.

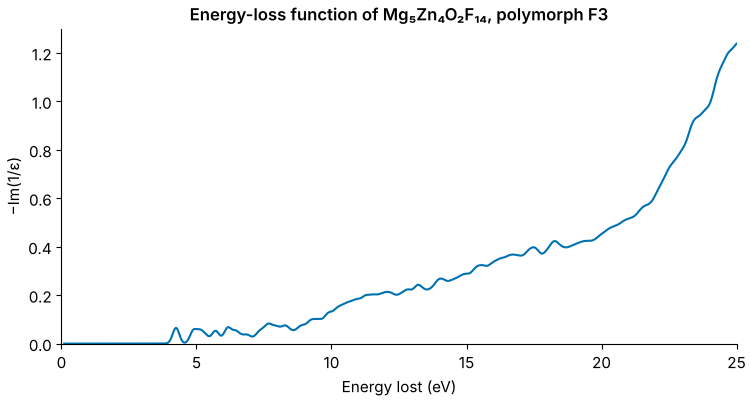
The loss function of the mean permittivity, as fast electrons would see it at small angles, moved up by 1.41 eV to HSE06's gap, smoothed by 0.1 eV.

A free-standing film of thickness d passes the share |(1 − r²) e^(iδ) / (1 − r² e^(2iδ))|² of the light, with r = (√ε − 1)/(√ε + 1) and δ = 2π √ε d/λ. The table gives it in %, for the mean permittivity.

| Wavelength (nm) | 50 nm | 200 nm | 1000 nm |
| --- | --- | --- | --- |
| 193 | 64.9 | 20.2 | 0.0 |
| 248 | 73.5 | 43.3 | 2.6 |
| 355 | 86.0 | 89.4 | 85.7 |
| 405 | 88.1 | 86.2 | 89.7 |
| 486 | 90.7 | 94.5 | 99.7 |
| 589 | 93.1 | 100.0 | 99.8 |
| 656 | 94.2 | 98.3 | 87.3 |
| 1064 | 97.6 | 87.5 | 92.4 |
| 1550 | 98.8 | 89.1 | 97.8 |
| 2500 | 99.5 | 94.0 | 96.8 |

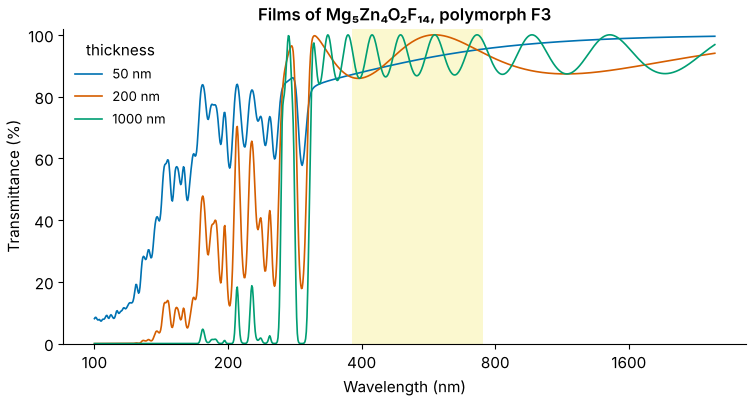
The transmittance of free-standing films of fine grains, with their interference fringes, moved up by 1.41 eV to HSE06's gap. Yellow marks the visible range.

#### Refractive index

Under the gap the principal indices are the roots of the tensor's eigenvalues, and the birefringence is the greatest less the least. The lattice's part, which lowers the index in the infrared, is left out.

| Wavelength (nm) | Least | Middle | Greatest | Mean | Birefringence |
| --- | --- | --- | --- | --- | --- |
| 355 | 1.478 | 1.495 | 1.522 | 1.498 | 0.044 |
| 405 | 1.468 | 1.480 | 1.497 | 1.482 | 0.029 |
| 486 | 1.459 | 1.468 | 1.481 | 1.469 | 0.022 |
| 589 | 1.452 | 1.460 | 1.472 | 1.461 | 0.019 |
| 656 | 1.450 | 1.457 | 1.468 | 1.458 | 0.018 |
| 1064 | 1.444 | 1.450 | 1.460 | 1.451 | 0.016 |
| 1550 | 1.442 | 1.448 | 1.458 | 1.449 | 0.016 |
| 2500 | 1.441 | 1.447 | 1.456 | 1.448 | 0.016 |
| 5000 | 1.440 | 1.447 | 1.456 | 1.448 | 0.015 |

The Abbe number is (n₅₈₉ − 1)/(n₄₈₆ − n₆₅₆) = 0.4613/0.01061 = 43. Infrared phonons and excitons, which are missing, would both lower it.

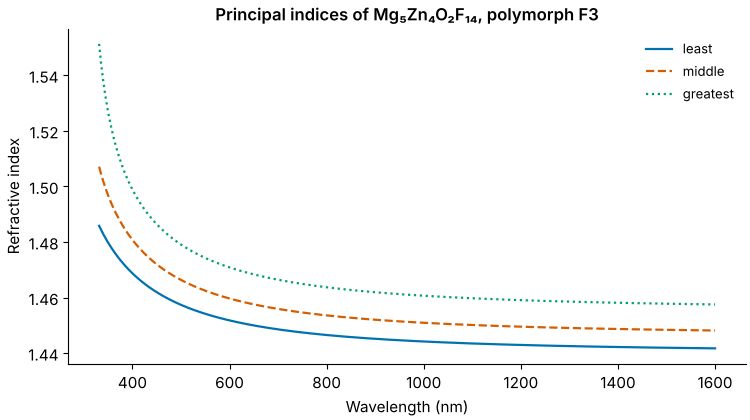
The three principal refractive indices where the crystal doesn't absorb by direct transitions, moved up by 1.41 eV to HSE06's gap. The lattice's part is left out.

Up to 2.88 eV the mean permittivity fits Sellmeier's form n² = 1.7656 + 0.3295 λ²/(λ² − 0.03797), with λ in µm, and misses by 7.4e-05 as a root mean square. From it come the group index, n − λ dn/dλ, and the dispersion of the group velocity, λ³/(2πc²) d²n/dλ². The lattice's part, which turns the dispersion negative in the infrared, is left out.

| Wavelength (nm) | Index | Group index | Dispersion (fs²/mm) |
| --- | --- | --- | --- |
| 486 | 1.469 | 1.520 | 164 |
| 589 | 1.461 | 1.492 | 113 |
| 656 | 1.458 | 1.482 | 94 |
| 1064 | 1.451 | 1.460 | 48 |
| 1550 | 1.449 | 1.453 | 31 |
| 2500 | 1.448 | 1.450 | 19 |

#### Excitons

The band structure's run gave the edges' curvatures along x, y and z, as inverse masses in units of the free electron's: 0.483, 2.047, 0.000 for holes and 2.362, 2.530, 0.031 for electrons. Their means are 0.843 and 1.641, so the reduced mass is μ = 1/(0.843 + 1.641) = 0.403. With the electronic permittivity ε = 2.09, the hydrogen model binds an exciton by 13.606 eV × μ/ε² = 1248 meV, at a radius of 0.529 Å × ε/μ = 2.8 Å. That radius is under 8 Å, the least at which the model is trusted here, so the number only says that the exciton is tightly bound.

#### As a solar absorber

A film of thickness d with a mirror behind it absorbs the share 1 − exp(−2αd) of each energy in the standard spectrum AM1.5G (ASTM G173, 1000 W/m²), which gives its short-circuit current J. Its dark current is taken as the emission of a perfect absorber with its gap of 3.8414 eV, without spin–orbit coupling, at 300 K: J₀ = 2πq (kT)³ (x² + 2x + 2) exp(−x)/(h³c²) = 1.80e-58 mA/cm², with q the electron's charge and x the gap over kT. So a weak edge lowers the current, and isn't allowed to raise the open-circuit voltage, V = kT ln(J/J₀ + 1)/q. The efficiency is the greatest power on the diode's curve, J × V × the fill factor, over the sunlight's. All the sunlight above the gap would give 0.1 mA/cm² and 0.2%, which is Shockley and Queisser's limit. Defects, reflection and transport are left out.

| Thickness (nm) | J (mA/cm²) | Share of the light above the gap (%) | V (V) | Fill factor | Efficiency (%) |
| --- | --- | --- | --- | --- | --- |
| 50 | 0.00 | 0 | 3.216 | 0.954 | 0.0 |
| 100 | 0.00 | 1 | 3.233 | 0.954 | 0.0 |
| 200 | 0.00 | 1 | 3.249 | 0.954 | 0.0 |
| 500 | 0.00 | 3 | 3.267 | 0.954 | 0.0 |
| 1000 | 0.00 | 4 | 3.279 | 0.954 | 0.0 |
| 2000 | 0.00 | 6 | 3.290 | 0.954 | 0.0 |
| 5000 | 0.01 | 10 | 3.302 | 0.954 | 0.0 |

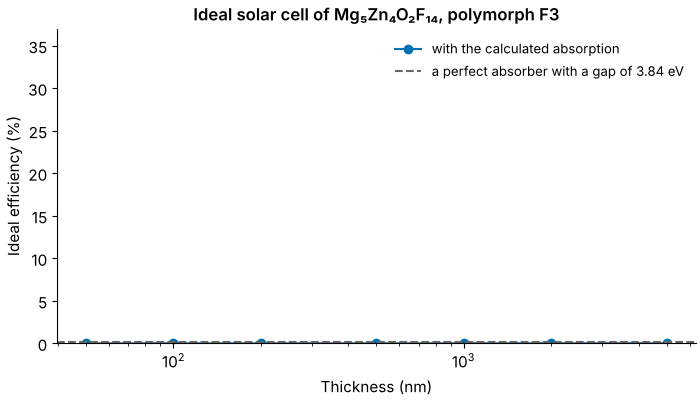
An ideal solar cell's efficiency against the film's thickness, with two passes of the light and a perfect absorber's dark current.

#### Error bars

Each value was found again from the coarser mesh's spectrum, and with the gap raised by its own error bar. Its error bar is the root of the sum of the two changes' squares. That covers the sampling of the Brillouin zone alone. The last column has each value with r²SCAN+rVV10's own gap, and so shows how much it hangs on the functional. Neither covers excitons, local fields or the lattice's motion.

|  | Finer mesh | Coarser mesh | Gap raised by its error bar | ± | With no shift |
| --- | --- | --- | --- | --- | --- |
| Mean electronic permittivity after the shift | 2.095 | 2.092 | 2.094 | 0.004 | 2.234 |
| Least principal permittivity | 2.074 | 2.074 | 2.074 | 0.000 | 2.204 |
| Greatest principal permittivity | 2.119 | 2.109 | 2.118 | 0.010 | 2.266 |
| Mean index at 589 nm | 1.4613 | 1.4596 | 1.4611 | 0.0017 | 1.5272 |
| Birefringence at 589 nm without local fields | 0.0193 | 0.0147 | 0.0192 | 0.0046 | 0.0460 |
| Abbe number | 43.5 | 45.6 | 43.6 | 2.1 | – |
| Energy at which absorption first reaches 1 per µm (eV) | 4.081 | 4.386 | 4.086 | 0.304 | 2.693 |
| Absorption 0.5 eV above the least direct gap (1/µm) | 2.46 | 0.20 | 2.50 | 2.26 | 1.63 |
| Absorption 1 eV above the least direct gap (1/µm) | 7.26 | 0.00 | 7.21 | 7.25 | 5.10 |
| Ideal solar efficiency of a 500 nm film (%) | 0.00 | 0.00 | 0.00 | 0.00 | 5.76 |
| Ideal solar efficiency of a 2 µm film (%) | 0.01 | 0.00 | 0.01 | 0.01 | 7.38 |
| Solar limit of a perfect absorber with the same gap (%) | 0.18 | 0.18 | 0.17 | 0.01 | 13.80 |
| Reflectance at 589 nm (%) | 3.51 | 3.49 | 3.51 | 0.02 | 4.35 |

The error bar of HSE06's gaps is the 0.0056 eV between its two meshes, and covers the mesh alone.

#### Limits

The shift rests on HSE06. Another hybrid can give another gap, which the error bars don't cover.

The exciton's radius is too small for the hydrogen model, so its binding is only a rough size.

Local fields differ between the axes, so they can change the birefringence by far more than its error bar here. A self-consistent response to a field includes them, and this spectrum doesn't.

Gaussians at a few k-points give the absorption just above the edge as separate bumps, and what they spill under the least direct gap is cut from ε₂ but kept in ε₁. So the onset and any thin film's efficiency are rough.



Further known sources of error: the limited number of empty bands.

## Carrier masses of Mg5Zn4O2F14 (F3)

The bands are VASP's, in r²SCAN, with a Hubbard U where the polymorph has one.

The values are those of one ordering, F3-1, which stands for 98% of the polymorph at 300 K. The other orderings are left out, and so is the scattering by disorder.

### The bands

The cell, in Å, is the one relaxed in r²SCAN+rVV10, with 50 atoms. Tensors below are in its Cartesian frame, directions in square brackets are the nearest short multiples of its vectors, within 8°, and k-points are fractions of its reciprocal vectors.

```
    4.6388    -0.0002     0.0011
    0.0002     6.1480    -0.0005
    0.4280     1.5388    19.3322
```

The density was found in r²SCAN without spin–orbit coupling, in VASP, with plane waves to 500 eV on a 6×4×2 mesh. rVV10, which serves the forces, is left out.

VASP printed these iterations, with the energy, its change and the residuals:

```
       N       E                     dE             d eps       ncg     rms          rms(c)
DAV:   1    -0.382346217568E+03   -0.38235E+03   -0.10080E+01 17848   0.373E+01    0.320E+00
DAV:   2    -0.382055774686E+03    0.29044E+00   -0.16348E+00 16224   0.328E+01    0.879E-01
DAV:   3    -0.382066864858E+03   -0.11090E-01   -0.20706E-01 20904   0.528E+00    0.601E-01
DAV:   4    -0.382065555140E+03    0.13097E-02   -0.20051E-02 18888   0.251E+00    0.349E-01
DAV:   5    -0.382064382020E+03    0.11731E-02   -0.71347E-03 17536   0.149E+00    0.733E-02
DAV:   6    -0.382064240328E+03    0.14169E-03   -0.21785E-03 13856   0.109E+00    0.189E-02
DAV:   7    -0.382064296714E+03   -0.56386E-04   -0.73542E-04 12352   0.238E-01    0.151E-02
DAV:   8    -0.382064293931E+03    0.27830E-05   -0.51858E-05  8032   0.181E-01
   1 F= -.38206429E+03 E0= -.38206429E+03  d E =-.986170E-26
```

Transport needs the bands' slopes within a few kT of each edge, which a uniform mesh smooths over where a valley is narrow. So the levels were found on a 10×8×2 mesh, and its spacing was then halved, up to three times, wherever a band bends sharply near an edge. That gave 159 distinct k-points, 84 of them on the uniform mesh. 5 valence and 1 conduction bands come within 1.2 eV of the edges, and BoltzTraP2 fitted each by a Fourier series that reaches 91 Å in real space. The density, the levels and the fit took 4623 s on 16 CPUs (AMD EPYC).

These are the levels in eV that VASP returned at the 119 k-points that come nearest to either edge, with the nearest first. V1 is the highest valence level and C1 the lowest conduction level.

| k | V3 | V2 | V1 | C1 |
| --- | --- | --- | --- | --- |
| (0, 0, 0) | 0.5540 | 1.0768 | 1.7651 | 4.2461 |
| (0, 0, 0.5) | 0.5538 | 1.0766 | 1.7651 | 4.2477 |
| (0, 0, 0.25) | 0.5539 | 1.0767 | 1.7651 | 4.2469 |
| (0.05, 0, 0.5) | 0.5601 | 1.0604 | 1.7568 | 4.2885 |
| (0.05, 0, 0) | 0.5602 | 1.0604 | 1.7567 | 4.2869 |
| (0.05, 0, 0.25) | 0.5602 | 1.0604 | 1.7567 | 4.2877 |
| (0.05, 0, −0.25) | 0.5602 | 1.0604 | 1.7567 | 4.2878 |
| (0, 0.062, 0.5) | 0.5699 | 1.0687 | 1.7338 | 4.2865 |
| (0, 0.062, −0.25) | 0.5700 | 1.0687 | 1.7338 | 4.2858 |
| (0, 0.062, 0) | 0.5700 | 1.0687 | 1.7337 | 4.2849 |
| (0, 0.062, 0.25) | 0.5699 | 1.0687 | 1.7337 | 4.2856 |
| (0.1, 0, 0.5) | 0.5987 | 1.0159 | 1.7319 | 4.4069 |
| (0.1, 0, 0) | 0.5991 | 1.0159 | 1.7318 | 4.4055 |
| (0.1, 0, 0.25) | 0.5988 | 1.0159 | 1.7318 | 4.4061 |
| (0.1, 0, −0.25) | 0.5988 | 1.0160 | 1.7318 | 4.4062 |
| (0.05, 0.062, 0) | 0.5733 | 1.0524 | 1.7262 | 4.3251 |
| (0.05, 0.062, 0.25) | 0.5733 | 1.0524 | 1.7262 | 4.3257 |
| (0.05, 0.062, 0.5) | 0.5732 | 1.0524 | 1.7262 | 4.3266 |
| (0.05, 0.062, −0.25) | 0.5732 | 1.0524 | 1.7262 | 4.3259 |
| (0.05, −0.062, 0) | 0.5734 | 1.0524 | 1.7262 | 4.3250 |
| (0.05, −0.062, 0.25) | 0.5734 | 1.0524 | 1.7262 | 4.3259 |
| (0.05, −0.062, 0.5) | 0.5734 | 1.0524 | 1.7262 | 4.3265 |
| (0.05, −0.062, −0.25) | 0.5734 | 1.0524 | 1.7262 | 4.3257 |
| (0.1, 0.062, −0.25) | 0.6029 | 1.0081 | 1.7036 | 4.4424 |
| (0.1, −0.062, 0) | 0.6032 | 1.0081 | 1.7036 | 4.4415 |
| (0.1, −0.062, 0.25) | 0.6031 | 1.0082 | 1.7036 | 4.4423 |
| (0.1, −0.062, −0.25) | 0.6030 | 1.0081 | 1.7036 | 4.4422 |
| (0.1, 0.062, 0) | 0.6030 | 1.0080 | 1.7035 | 4.4416 |
| (0.1, 0.062, 0.25) | 0.6029 | 1.0081 | 1.7035 | 4.4421 |
| (0.1, 0.062, 0.5) | 0.6027 | 1.0081 | 1.7035 | 4.4429 |
| (0.1, −0.062, 0.5) | 0.6029 | 1.0081 | 1.7035 | 4.4429 |
| (0.15, 0, 0.25) | 0.6838 | 0.9552 | 1.6913 | 4.5916 |
| (0.15, 0, 0.5) | 0.6836 | 0.9553 | 1.6913 | 4.5922 |
| (0.15, 0, 0) | 0.6839 | 0.9552 | 1.6912 | 4.5910 |
| (0.15, 0, −0.25) | 0.6837 | 0.9552 | 1.6912 | 4.5916 |
| (0.15, −0.062, 0) | 0.6865 | 0.9479 | 1.6657 | 4.6244 |
| (0.15, −0.062, 0.5) | 0.6863 | 0.9480 | 1.6657 | 4.6255 |
| (0.15, −0.062, −0.25) | 0.6863 | 0.9479 | 1.6657 | 4.6249 |
| (0.15, 0.062, 0) | 0.6865 | 0.9479 | 1.6656 | 4.6244 |
| (0.15, 0.062, 0.5) | 0.6862 | 0.9479 | 1.6656 | 4.6255 |
| (0.15, 0.062, −0.25) | 0.6863 | 0.9479 | 1.6656 | 4.6251 |
| (0.15, −0.062, 0.25) | 0.6863 | 0.9479 | 1.6656 | 4.6249 |
| (0.15, 0.062, 0.25) | 0.6864 | 0.9479 | 1.6655 | 4.6248 |
| (0, 0.125, 0) | 0.5958 | 1.0439 | 1.6459 | 4.3962 |
| (0, 0.125, 0.5) | 0.5958 | 1.0439 | 1.6459 | 4.3976 |
| (0, 0.125, 0.25) | 0.5959 | 1.0440 | 1.6459 | 4.3968 |
| (0, 0.125, −0.25) | 0.5958 | 1.0439 | 1.6459 | 4.3970 |
| (0.05, 0.125, 0.25) | 0.5966 | 1.0275 | 1.6408 | 4.4349 |
| (0.05, 0.125, −0.25) | 0.5966 | 1.0276 | 1.6408 | 4.4351 |
| (0.05, −0.125, 0) | 0.5968 | 1.0276 | 1.6408 | 4.4343 |
| (0.05, −0.125, 0.25) | 0.5968 | 1.0275 | 1.6408 | 4.4351 |
| (0.05, −0.125, 0.5) | 0.5967 | 1.0276 | 1.6408 | 4.4356 |
| (0.05, −0.125, −0.25) | 0.5968 | 1.0276 | 1.6408 | 4.4349 |
| (0.05, 0.125, 0) | 0.5966 | 1.0276 | 1.6407 | 4.4343 |
| (0.05, 0.125, 0.5) | 0.5965 | 1.0276 | 1.6407 | 4.4357 |
| (0.2, 0, 0) | 0.7712 | 0.8952 | 1.6362 | 4.8301 |
| (0.2, 0, 0.5) | 0.7710 | 0.8953 | 1.6362 | 4.8310 |
| (0.2, 0, 0.25) | 0.7711 | 0.8953 | 1.6362 | 4.8305 |
| (0.2, 0, −0.25) | 0.7710 | 0.8952 | 1.6361 | 4.8306 |
| (0.1, −0.125, 0) | 0.6141 | 0.9835 | 1.6242 | 4.5454 |
| (0.1, 0.125, 0) | 0.6139 | 0.9835 | 1.6241 | 4.5455 |
| (0.1, 0.125, 0.5) | 0.6137 | 0.9836 | 1.6241 | 4.5467 |
| (0.1, −0.125, 0.5) | 0.6139 | 0.9836 | 1.6241 | 4.5466 |
| (0.2, −0.062, 0) | 0.7731 | 0.8894 | 1.6131 | 4.8607 |
| (0.2, −0.062, 0.25) | 0.7730 | 0.8895 | 1.6131 | 4.8611 |
| (0.2, −0.062, 0.5) | 0.7729 | 0.8895 | 1.6131 | 4.8616 |
| (0.2, −0.062, −0.25) | 0.7729 | 0.8894 | 1.6131 | 4.8611 |
| (0.2, 0.062, 0) | 0.7731 | 0.8894 | 1.6130 | 4.8607 |
| (0.2, 0.062, 0.25) | 0.7730 | 0.8894 | 1.6130 | 4.8610 |
| (0.2, 0.062, 0.5) | 0.7730 | 0.8895 | 1.6130 | 4.8616 |
| (0.2, 0.062, −0.25) | 0.7730 | 0.8894 | 1.6130 | 4.8612 |
| (0.25, 0, 0.5) | 0.8155 | 0.8753 | 1.5683 | 5.1104 |
| (0.25, 0, 0) | 0.8157 | 0.8753 | 1.5682 | 5.1097 |
| (0.25, 0, 0.25) | 0.8156 | 0.8753 | 1.5682 | 5.1100 |
| (0.25, 0, −0.25) | 0.8155 | 0.8753 | 1.5682 | 5.1101 |
| (0.2, −0.125, 0.5) | 0.7758 | 0.8714 | 1.5484 | 4.9503 |
| (0.2, −0.125, 0) | 0.7759 | 0.8713 | 1.5483 | 4.9495 |
| (0.2, 0.125, 0) | 0.7760 | 0.8712 | 1.5482 | 4.9496 |
| (0.2, 0.125, 0.5) | 0.7759 | 0.8713 | 1.5482 | 4.9504 |
| (0.25, 0.062, 0.25) | 0.8131 | 0.8754 | 1.5473 | 5.1380 |
| (0.25, −0.062, 0) | 0.8132 | 0.8755 | 1.5473 | 5.1376 |
| (0.25, −0.062, 0.5) | 0.8130 | 0.8755 | 1.5473 | 5.1383 |
| (0.25, 0.062, −0.25) | 0.8130 | 0.8754 | 1.5472 | 5.1381 |
| (0, 0.188, 0) | 0.6200 | 0.9998 | 1.5174 | 4.5674 |
| (0, 0.188, 0.5) | 0.6200 | 0.9999 | 1.5174 | 4.5685 |
| (0, 0.188, −0.25) | 0.6200 | 0.9999 | 1.5174 | 4.5681 |
| (0, 0.188, 0.25) | 0.6201 | 0.9999 | 1.5173 | 4.5677 |
| (0.05, −0.188, 0.5) | 0.6198 | 0.9833 | 1.5158 | 4.6038 |
| (0.05, 0.188, 0.25) | 0.6197 | 0.9833 | 1.5157 | 4.6032 |
| (0.05, 0.188, −0.25) | 0.6196 | 0.9832 | 1.5157 | 4.6035 |
| (0.05, −0.188, 0) | 0.6198 | 0.9832 | 1.5157 | 4.6028 |
| (0.3, 0, 0) | 0.7986 | 0.9153 | 1.4895 | 5.4181 |
| (0.3, 0, 0.5) | 0.7985 | 0.9152 | 1.4895 | 5.4185 |
| (0.3, −0.125, 0) | 0.7861 | 0.9214 | 1.4165 | 5.5195 |
| (0.3, −0.125, 0.5) | 0.7860 | 0.9213 | 1.4165 | 5.5199 |
| (0.3, 0.125, 0) | 0.7858 | 0.9213 | 1.4163 | 5.5197 |
| (0.3, 0.125, 0.5) | 0.7858 | 0.9213 | 1.4163 | 5.5201 |
| (0.1, −0.25, 0) | 0.6452 | 0.8726 | 1.3732 | 4.9126 |
| (0.1, −0.25, 0.5) | 0.6451 | 0.8726 | 1.3732 | 4.9133 |
| (0.1, 0.25, 0) | 0.6449 | 0.8725 | 1.3731 | 4.9127 |
| (0.1, 0.25, 0.5) | 0.6449 | 0.8725 | 1.3731 | 4.9134 |
| (0, 0.25, 0) | 0.6391 | 0.9318 | 1.3682 | 4.7845 |
| (0, 0.25, 0.5) | 0.6392 | 0.9319 | 1.3682 | 4.7853 |
| (0.2, −0.25, 0) | 0.7570 | 0.8123 | 1.3446 | 5.2706 |
| (0.2, −0.25, 0.5) | 0.7569 | 0.8122 | 1.3446 | 5.2711 |
| (0.2, 0.25, 0.5) | 0.7568 | 0.8122 | 1.3444 | 5.2712 |
| (0.2, 0.25, 0) | 0.7568 | 0.8122 | 1.3443 | 5.2708 |
| (0.4, 0, 0) | 0.8809 | 0.9507 | 1.3120 | 6.0815 |
| (0.4, 0, 0.5) | 0.8809 | 0.9507 | 1.3120 | 6.0818 |
| (0.3, −0.25, 0) | 0.7485 | 0.9123 | 1.2530 | 5.7961 |
| (0.3, −0.25, 0.5) | 0.7484 | 0.9122 | 1.2529 | 5.7963 |
| (0.3, 0.25, 0) | 0.7479 | 0.9123 | 1.2527 | 5.7963 |
| (0.3, 0.25, 0.5) | 0.7479 | 0.9123 | 1.2527 | 5.7965 |
| (0.4, −0.125, 0) | 0.8017 | 0.9686 | 1.2499 | 6.1715 |
| (0.4, −0.125, 0.5) | 0.8017 | 0.9686 | 1.2499 | 6.1717 |
| (0.4, 0.125, 0.5) | 0.8016 | 0.9686 | 1.2497 | 6.1718 |
| (0.4, 0.125, 0) | 0.8016 | 0.9686 | 1.2496 | 6.1716 |
| (0.5, 0, 0.5) | 0.9414 | 1.0101 | 1.1775 | 6.6813 |
| (0.5, 0, 0) | 0.9412 | 1.0100 | 1.1774 | 6.6811 |

BoltzTraP2 returned 1.7651 eV for the valence band's top and 4.2461 eV for the conduction band's bottom. Their difference is a gap of 2.481 eV, against 2.436 eV in the run that relaxed the cell, which had rVV10 and other settings. A semilocal gap is too narrow, and a hybrid functional widens it by mixing in exact exchange. In separate runs in our DFT code, the dielectric-dependent hybrid of r²SCAN made this state's gap 4.226 eV wider than r²SCAN did, so for transport the two sides were moved that much further apart. That matters only for carriers that heat excites across it, and leaves the masses as they are.

A series can swing between its points, so 24 further k-points beside the edges were calculated and kept out of the fit:

| k | V1 calculated | V1 fitted | C1 calculated | C1 fitted |
| --- | --- | --- | --- | --- |
| (−0.007, −0.005, 0.014) | 1.7647 | 1.7647 | 4.2472 | 4.2472 |
| (−0.005, 0.014, −0.079) | 1.7634 | 1.7634 | 4.2486 | 4.2486 |
| (0.019, −0.035, −0.048) | 1.7537 | 1.7537 | 4.2646 | 4.2645 |
| (0.035, 0.028, −0.205) | 1.7545 | 1.7544 | 4.2752 | 4.2752 |
| (−0.007, −0.005, −0.486) | 1.7647 | 1.7647 | 4.2488 | 4.2488 |
| (−0.005, 0.014, 0.421) | 1.7634 | 1.7634 | 4.2500 | 4.2500 |
| (0.019, −0.035, 0.452) | 1.7537 | 1.7538 | 4.2662 | 4.2661 |
| (0.035, 0.028, 0.295) | 1.7545 | 1.7544 | 4.2755 | 4.2755 |
| (−0.007, 0.12, 0.014) | 1.6552 | 1.6552 | 4.3849 | 4.3849 |
| (−0.005, 0.139, −0.079) | 1.6197 | 1.6198 | 4.4307 | 4.4303 |
| (0.019, 0.09, −0.048) | 1.7008 | 1.7007 | 4.3308 | 4.3310 |
| (0.035, 0.153, −0.205) | 1.5896 | 1.5898 | 4.4864 | 4.4861 |
| (−0.007, 0.12, −0.486) | 1.6552 | 1.6552 | 4.3863 | 4.3864 |
| (−0.005, 0.139, 0.421) | 1.6197 | 1.6198 | 4.4317 | 4.4314 |
| (0.019, 0.09, 0.452) | 1.7009 | 1.7008 | 4.3322 | 4.3324 |
| (0.035, 0.153, 0.295) | 1.5896 | 1.5898 | 4.4865 | 4.4862 |
| (0.093, −0.005, 0.014) | 1.7361 | 1.7361 | 4.3846 | 4.3846 |
| (0.095, 0.014, −0.079) | 1.7336 | 1.7336 | 4.3918 | 4.3919 |
| (0.119, −0.035, −0.048) | 1.7093 | 1.7093 | 4.4805 | 4.4805 |
| (0.135, 0.028, −0.205) | 1.6992 | 1.6992 | 4.5379 | 4.5379 |
| (0.093, −0.005, −0.486) | 1.7361 | 1.7362 | 4.3860 | 4.3860 |
| (0.095, 0.014, 0.421) | 1.7337 | 1.7337 | 4.3930 | 4.3931 |
| (0.119, −0.035, 0.452) | 1.7093 | 1.7093 | 4.4818 | 4.4818 |
| (0.135, 0.028, 0.295) | 1.6992 | 1.6992 | 4.5381 | 4.5381 |

Over all the bands, weighted by how near each level is to its edge, the root mean square miss is 0.1 meV. The series doesn't overshoot the calculated edges.

### Valleys and band edges

A valley is a minimum of a band's distance from the gap. Minima with a barrier of under 15 meV between them count as one valley, which is placed at a point of symmetry if it holds one, and its depth is that of its lowest point. These lie within 0.3 eV of their edge. Copies are those that symmetry makes, less any that are joined in that way, and more copies or bands hold more carriers at the same energy.

| Carriers | k | Depth (eV) | Copies | Bands |
| --- | --- | --- | --- | --- |
| holes | (0, 0, 0) | 0.000 | 1 | 1 |
| electrons | (0, 0, 0) | 0.000 | 1 | 1 |

The highest valence band is 0.86 eV wide among the calculated points, and the lowest conduction band 3.40 eV.

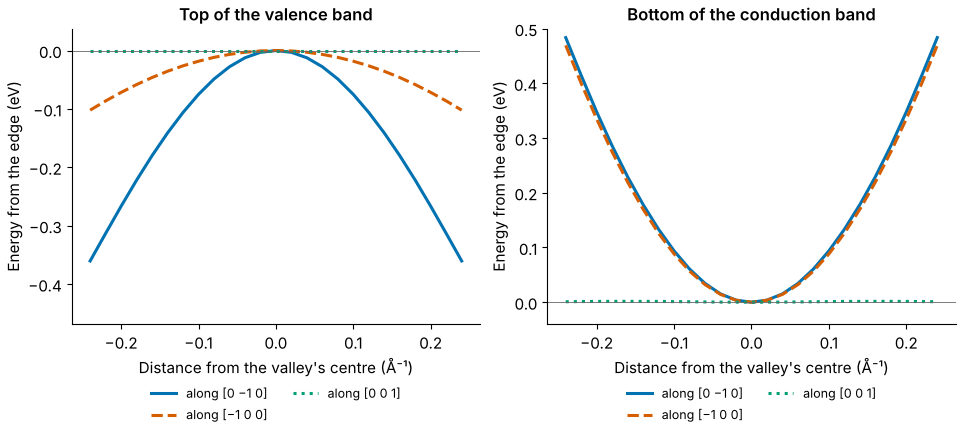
The interpolated bands of Mg5Zn4O2F14 (F3) near each edge, in r²SCAN, along the three principal axes of that side's conductivity. Thick lines are the band at the edge, and thin ones any of the next three that come into view. The two panels have their own scales.

The band at the holes' edge, in eV from that edge, through k = (0, 0, 0):

| Distance (Å⁻¹) | Along [0 −1 0] | Along [−1 0 0] | Along [0 0 1] |
| --- | --- | --- | --- |
| −0.24 | −0.3604 | −0.1021 | 0.0000 |
| −0.22 | −0.3132 | −0.0863 | 0.0000 |
| −0.20 | −0.2667 | −0.0717 | 0.0000 |
| −0.18 | −0.2220 | −0.0583 | 0.0000 |
| −0.16 | −0.1800 | −0.0462 | 0.0000 |
| −0.14 | −0.1412 | −0.0355 | 0.0000 |
| −0.12 | −0.1061 | −0.0262 | 0.0000 |
| −0.10 | −0.0751 | −0.0183 | 0.0000 |
| −0.08 | −0.0488 | −0.0117 | 0.0000 |
| −0.06 | −0.0278 | −0.0066 | 0.0000 |
| −0.04 | −0.0124 | −0.0029 | 0.0000 |
| −0.02 | −0.0031 | −0.0007 | 0.0000 |
| 0.00 | 0.0000 | 0.0000 | 0.0000 |
| 0.02 | −0.0031 | −0.0007 | 0.0000 |
| 0.04 | −0.0124 | −0.0029 | 0.0000 |
| 0.06 | −0.0278 | −0.0066 | 0.0000 |
| 0.08 | −0.0488 | −0.0117 | 0.0000 |
| 0.10 | −0.0751 | −0.0183 | 0.0000 |
| 0.12 | −0.1061 | −0.0262 | 0.0000 |
| 0.14 | −0.1412 | −0.0355 | 0.0000 |
| 0.16 | −0.1800 | −0.0462 | 0.0000 |
| 0.18 | −0.2220 | −0.0583 | 0.0000 |
| 0.20 | −0.2667 | −0.0717 | 0.0000 |
| 0.22 | −0.3132 | −0.0863 | 0.0000 |
| 0.24 | −0.3604 | −0.1021 | 0.0000 |

Its rise is its mean move away from the gap at ±0.04 Å⁻¹, and a parabola has m/mₑ = 3.81 eV Å² × k² over that rise. These masses are the fitted series' at this one point, and the next section's average over all the warm carriers.

| Along | Rise (meV) | Mass (mₑ) |
| --- | --- | --- |
| [0 −1 0] | 12.40 | 0.49 |
| [−1 0 0] | 2.90 | 2.1 |
| [0 0 1] | 0.00 | flat |

The band at the electrons' edge, in eV from that edge, through k = (0, 0, 0):

| Distance (Å⁻¹) | Along [0 −1 0] | Along [−1 0 0] | Along [0 0 1] |
| --- | --- | --- | --- |
| −0.24 | 0.4836 | 0.4695 | 0.0009 |
| −0.22 | 0.4145 | 0.4000 | 0.0012 |
| −0.20 | 0.3478 | 0.3349 | 0.0014 |
| −0.18 | 0.2857 | 0.2746 | 0.0016 |
| −0.16 | 0.2292 | 0.2195 | 0.0016 |
| −0.14 | 0.1784 | 0.1699 | 0.0015 |
| −0.12 | 0.1332 | 0.1260 | 0.0014 |
| −0.10 | 0.0938 | 0.0882 | 0.0011 |
| −0.08 | 0.0606 | 0.0568 | 0.0008 |
| −0.06 | 0.0343 | 0.0321 | 0.0005 |
| −0.04 | 0.0152 | 0.0143 | 0.0002 |
| −0.02 | 0.0038 | 0.0036 | 0.0001 |
| 0.00 | 0.0000 | 0.0000 | 0.0000 |
| 0.02 | 0.0038 | 0.0036 | 0.0001 |
| 0.04 | 0.0152 | 0.0143 | 0.0002 |
| 0.06 | 0.0343 | 0.0321 | 0.0005 |
| 0.08 | 0.0606 | 0.0568 | 0.0008 |
| 0.10 | 0.0938 | 0.0882 | 0.0011 |
| 0.12 | 0.1332 | 0.1260 | 0.0014 |
| 0.14 | 0.1784 | 0.1699 | 0.0015 |
| 0.16 | 0.2292 | 0.2195 | 0.0016 |
| 0.18 | 0.2857 | 0.2746 | 0.0016 |
| 0.20 | 0.3478 | 0.3349 | 0.0014 |
| 0.22 | 0.4145 | 0.4000 | 0.0012 |
| 0.24 | 0.4836 | 0.4695 | 0.0009 |

Its rises and masses are found in the same way.

| Along | Rise (meV) | Mass (mₑ) |
| --- | --- | --- |
| [0 −1 0] | 15.20 | 0.40 |
| [−1 0 0] | 14.30 | 0.43 |
| [0 0 1] | 0.20 | flat |

### Effective masses

The mass that counts for conduction averages over every valley and band that the carriers occupy. With one time τ between collisions, σ = ne²τ/m, so the calculated σ/τ and n give the tensor 1/m without any knowledge of τ.

For holes at 300 K, BoltzTraP2 returned these densities and conductivities, with σ/τ in 10¹⁶ S/(m s):

| Fermi level into the band (eV) | Holes per cm³ | xx | xy | xz | yy | yz | zz |
| --- | --- | --- | --- | --- | --- | --- | --- |
| −0.220 | 1.18×10¹⁶ | 0.0150 | 0.0000 | 0.0000 | 0.0625 | 0.0000 | 0.0000 |
| −0.200 | 2.55×10¹⁶ | 0.0326 | 0.0000 | 0.0000 | 0.1355 | 0.0000 | 0.0000 |
| −0.180 | 5.53×10¹⁶ | 0.0706 | 0.0001 | 0.0000 | 0.2936 | 0.0000 | 0.0000 |
| −0.160 | 1.20×10¹⁷ | 0.1529 | 0.0002 | 0.0000 | 0.6360 | −0.0001 | 0.0000 |
| −0.140 | 2.59×10¹⁷ | 0.3309 | 0.0003 | 0.0001 | 1.3770 | −0.0001 | 0.0000 |
| −0.120 | 5.60×10¹⁷ | 0.7155 | 0.0007 | 0.0002 | 2.9769 | −0.0003 | 0.0000 |
| −0.100 | 1.21×10¹⁸ | 1.5422 | 0.0016 | 0.0004 | 6.4162 | −0.0005 | 0.0000 |
| −0.080 | 2.59×10¹⁸ | 3.3030 | 0.0034 | 0.0008 | 13.7396 | −0.0012 | 0.0000 |
| −0.060 | 5.48×10¹⁸ | 6.9810 | 0.0072 | 0.0016 | 29.0293 | −0.0025 | 0.0000 |
| −0.040 | 1.13×10¹⁹ | 14.3736 | 0.0149 | 0.0033 | 59.7269 | −0.0051 | 0.0001 |
| −0.020 | 2.22×10¹⁹ | 28.2270 | 0.0292 | 0.0065 | 117.1240 | −0.0100 | 0.0002 |
| 0.000 | 4.08×10¹⁹ | 51.4827 | 0.0529 | 0.0118 | 213.0630 | −0.0182 | 0.0003 |
| +0.020 | 6.81×10¹⁹ | 85.4201 | 0.0865 | 0.0196 | 352.0340 | −0.0301 | 0.0005 |

Between those rows, the 1.0×10¹⁷ holes per cm³ of a net doping of 10¹⁷ have this σ/τ, in the same unit:

```
    0.1277     0.0001     0.0000
    0.0001     0.5312     0.0000
    0.0000     0.0000     0.0000
```

Dividing by ne²/mₑ = 0.2818, also in that unit, gives 1/m in 1/mₑ:

```
    0.453     0.000     0.000
    0.000     1.885     0.000
    0.000     0.000     0.000
```

Its principal masses are 0.53 along [0 1 0], 2.2 along [1 0 0] and over 30 along [0 0 1]. The conductivity mass of grains side by side is their harmonic mean, 1.28 mₑ. The Fermi level lies 0.165 eV from the edge, inside the gap, where one parabolic band of free electrons would hold 4.30×10¹⁶ per cm³. The density-of-states mass is therefore (1.00×10¹⁷/4.30×10¹⁶)^(2/3) = 1.76 mₑ.

With four different tenths of the k-points left out of the fit, though never the two at the edges, the conductivity mass is 1.283, 1.283, 1.283 and 1.283. Its largest change, 5.0×10⁻⁴ mₑ, is taken as the error from the sampling.

For electrons at 300 K, BoltzTraP2 returned these densities and conductivities, with σ/τ in 10¹⁶ S/(m s):

| Fermi level into the band (eV) | Electrons per cm³ | xx | xy | xz | yy | yz | zz |
| --- | --- | --- | --- | --- | --- | --- | --- |
| −0.190 | 1.45×10¹⁶ | 0.0940 | 0.0000 | 0.0000 | 0.1001 | 0.0000 | 0.0000 |
| −0.170 | 3.13×10¹⁶ | 0.2036 | 0.0001 | 0.0000 | 0.2168 | 0.0000 | 0.0001 |
| −0.150 | 6.79×10¹⁶ | 0.4411 | 0.0002 | 0.0001 | 0.4696 | 0.0000 | 0.0001 |
| −0.130 | 1.47×10¹⁷ | 0.9544 | 0.0004 | 0.0002 | 1.0162 | −0.0001 | 0.0003 |
| −0.110 | 3.17×10¹⁷ | 2.0612 | 0.0010 | 0.0005 | 2.1946 | −0.0002 | 0.0005 |
| −0.090 | 6.82×10¹⁷ | 4.4326 | 0.0020 | 0.0010 | 4.7194 | −0.0004 | 0.0012 |
| −0.070 | 1.45×10¹⁸ | 9.4476 | 0.0043 | 0.0021 | 10.0584 | −0.0009 | 0.0024 |
| −0.050 | 3.05×10¹⁸ | 19.7737 | 0.0088 | 0.0045 | 21.0507 | −0.0019 | 0.0049 |
| −0.030 | 6.16×10¹⁸ | 39.9752 | 0.0170 | 0.0091 | 42.5504 | −0.0038 | 0.0093 |
| −0.010 | 1.18×10¹⁹ | 76.1754 | 0.0291 | 0.0174 | 81.0556 | −0.0072 | 0.0157 |
| +0.010 | 2.06×10¹⁹ | 133.3520 | 0.0405 | 0.0306 | 141.7970 | −0.0124 | 0.0232 |
| +0.030 | 3.29×10¹⁹ | 211.5650 | 0.0396 | 0.0485 | 224.6850 | −0.0193 | 0.0295 |
| +0.050 | 4.77×10¹⁹ | 305.8000 | 0.0166 | 0.0702 | 324.1630 | −0.0276 | 0.0335 |
| +0.070 | 6.44×10¹⁹ | 409.6930 | −0.0256 | 0.0942 | 433.2660 | −0.0368 | 0.0354 |
| +0.090 | 8.20×10¹⁹ | 518.4550 | −0.0686 | 0.1193 | 546.7980 | −0.0464 | 0.0359 |

Between those rows, the 1.0×10¹⁷ electrons per cm³ of a net doping of 10¹⁷ have this σ/τ, in the same unit:

```
    0.6498     0.0003     0.0001
    0.0003     0.6919    -0.0001
    0.0001    -0.0001     0.0002
```

Dividing by ne²/mₑ = 0.2818, also in that unit, gives 1/m in 1/mₑ:

```
    2.306     0.001     0.001
    0.001     2.455     0.000
    0.001     0.000     0.001
```

Its principal masses are 0.41 along [0 1 0], 0.43 along [1 0 0] and over 30 along [0 0 1]. The conductivity mass of grains side by side is their harmonic mean, 0.630 mₑ. The Fermi level lies 0.140 eV from the edge, inside the gap, where one parabolic band of free electrons would hold 1.12×10¹⁷ per cm³. The density-of-states mass is therefore (1.00×10¹⁷/1.12×10¹⁷)^(2/3) = 0.930 mₑ.

With four different tenths of the k-points left out of the fit, though never the two at the edges, the conductivity mass is 0.6302, 0.6299, 0.6313 and 0.6308. Its largest change, 0.0013 mₑ, is taken as the error from the sampling. BoltzTraP2's four fits and sums, for both carriers, took 10 s on 4 CPUs (AMD EPYC).

Hotter carriers reach further from the edge, where a band is no longer a parabola and other valleys begin:

| Carriers | T (K) | Lightest | Middle | Heaviest | Conductivity mass | Density-of-states mass |
| --- | --- | --- | --- | --- | --- | --- |
| holes | 300 | 0.530 | 2.21 | over 30 | 1.28 | 1.76 |
| holes | 600 | 0.575 | 2.32 | over 30 | 1.38 | 1.43 |
| holes | 900 | 0.627 | 2.44 | over 30 | 1.50 | 1.28 |
| electrons | 300 | 0.407 | 0.434 | over 30 | 0.630 | 0.930 |
| electrons | 600 | 0.420 | 0.444 | over 30 | 0.647 | 0.752 |
| electrons | 900 | 0.431 | 0.453 | over 30 | 0.663 | 0.665 |

### The undoped crystal

A band holds carriers as N = 2(m kT/2πħ²)^(3/2) levels at its edge would, with m the density-of-states mass above. Heat then excites nᵢ = √(N_c N_v) exp(−E_g/2kT) of each kind. The gap is 2.481 + 4.226 = 6.707 eV, with the correction from the dielectric-dependent hybrid of r²SCAN, and is kept at its value for atoms at rest. Hybrids differ in how much exact exchange they mix in, and so in the gap. In the calculation of this polymorph's optics, HSE06 widens it by 3.841 − 2.436 = 1.405 eV. That would multiply nᵢ at 300 K by exp((4.226 − 1.405) eV/2kT), which is about 5.0×10²³, and shows how uncertain nᵢ is.

| T (K) | N_c (per cm³) | N_v (per cm³) | E_g/2kT | nᵢ (per cm³) | Fermi level above the valence top (eV) |
| --- | --- | --- | --- | --- | --- |
| 300 | 2.25×10¹⁹ | 5.84×10¹⁹ | 129.72 | 1.67×10⁻³⁷ | 3.366 |
| 600 | 4.63×10¹⁹ | 1.21×10²⁰ | 64.86 | 5.08×10⁻⁹ | 3.378 |
| 900 | 7.07×10¹⁹ | 1.89×10²⁰ | 43.24 | 19.2 | 3.392 |

### The Hall effect

With one kind of carrier alone, a Hall measurement gives n/r in place of the carriers' density n. With one time between collisions, the factor r is 1 for a single parabolic band, and departs from it where bands are warped or where light and heavy carriers conduct together. The sums were taken on a mesh of 105×81×25. For each carrier, S is the sum of v²(−∂f/∂E) along an axis, in 1/mₑ, and A is that of the slopes times the band's curvature in the plane of two axes, in 1/mₑ². For a field along axis 3, r₃ = A₁₂/(S₁S₂), and likewise for the others. None is given where the carriers would have to move along an axis with a mass over 3, since they would hop. A time that changes with energy would raise r. The fit and these sums took 3 s on 16 CPUs (Intel Xeon @ 2.80GHz).

For holes, axes 1, 2 and 3 lie along [0 −1 0], [−1 0 0] and [0 0 1].

| T (K) | Per cm³ | S₁ | S₂ | S₃ | A₂₃ | A₁₃ | A₁₂ | r₃ |
| --- | --- | --- | --- | --- | --- | --- | --- | --- |
| 300 | 10¹⁷ | 1.886 | 0.4532 | 2.972×10⁻⁶ | 9.985×10⁻⁷ | 3.234×10⁻⁶ | 0.8540 | 1.00 |
| 300 | 10¹⁹ | 1.879 | 0.4521 | 2.837×10⁻⁶ | 9.292×10⁻⁷ | 2.745×10⁻⁶ | 0.8487 | 1.00 |
| 300 | 10²⁰ | 1.810 | 0.4413 | 2.441×10⁻⁶ | 4.578×10⁻⁷ | −1.291×10⁻⁶ | 0.7961 | 1.00 |
| 600 | 10¹⁷ | 1.739 | 0.4314 | 4.555×10⁻⁶ | 7.252×10⁻⁷ | −3.811×10⁻⁶ | 0.7495 | 1.00 |
| 600 | 10¹⁹ | 1.733 | 0.4305 | 4.620×10⁻⁶ | 7.151×10⁻⁷ | −4.089×10⁻⁶ | 0.7453 | 1.00 |
| 600 | 10²⁰ | 1.677 | 0.4224 | 5.489×10⁻⁶ | 6.911×10⁻⁷ | −6.565×10⁻⁶ | 0.7066 | 1.00 |
| 900 | 10¹⁷ | 1.596 | 0.4104 | 7.930×10⁻⁶ | 9.698×10⁻⁷ | −8.929×10⁻⁶ | 0.6581 | 1.00 |
| 900 | 10¹⁹ | 1.591 | 0.4096 | 8.045×10⁻⁶ | 9.762×10⁻⁷ | −9.136×10⁻⁶ | 0.6546 | 1.00 |
| 900 | 10²⁰ | 1.541 | 0.4022 | 9.208×10⁻⁶ | 1.062×10⁻⁶ | −1.101×10⁻⁵ | 0.6222 | 1.00 |

For electrons, axes 1, 2 and 3 lie along [0 −1 0], [−1 0 0] and [0 0 1].

| T (K) | Per cm³ | S₁ | S₂ | S₃ | A₂₃ | A₁₃ | A₁₂ | r₃ |
| --- | --- | --- | --- | --- | --- | --- | --- | --- |
| 300 | 10¹⁷ | 2.455 | 2.306 | 6.077×10⁻⁴ | 0.001426 | 0.001515 | 5.661 | 1.00 |
| 300 | 10¹⁹ | 2.447 | 2.300 | 4.922×10⁻⁴ | 0.001157 | 0.001227 | 5.630 | 1.00 |
| 300 | 10²⁰ | 2.344 | 2.229 | 1.270×10⁻⁴ | 2.970×10⁻⁴ | 2.959×10⁻⁴ | 5.228 | 1.00 |
| 600 | 10¹⁷ | 2.383 | 2.255 | 2.954×10⁻⁴ | 6.920×10⁻⁴ | 7.034×10⁻⁴ | 5.381 | 1.00 |
| 600 | 10¹⁹ | 2.376 | 2.249 | 2.651×10⁻⁴ | 6.207×10⁻⁴ | 6.242×10⁻⁴ | 5.351 | 1.00 |
| 600 | 10²⁰ | 2.297 | 2.192 | 1.202×10⁻⁴ | 2.728×10⁻⁴ | 2.022×10⁻⁴ | 5.043 | 1.00 |
| 900 | 10¹⁷ | 2.319 | 2.207 | 1.997×10⁻⁴ | 4.606×10⁻⁴ | 3.896×10⁻⁴ | 5.130 | 1.00 |
| 900 | 10¹⁹ | 2.312 | 2.202 | 1.869×10⁻⁴ | 4.298×10⁻⁴ | 3.507×10⁻⁴ | 5.103 | 1.00 |
| 900 | 10²⁰ | 2.245 | 2.152 | 1.174×10⁻⁴ | 2.587×10⁻⁴ | 9.026×10⁻⁵ | 4.844 | 1.00 |

### Limits

A mass's error bar is its largest change when a tenth of the k-points is left out of the fit. That covers the sampling alone, and not the functional or the model. Along [0 0 1] the holes' mass is over 3, so their motion that way would be by hopping, and band transport's values along it aren't to be believed. Along [0 0 1] the electrons' mass is over 3, so their motion that way would be by hopping, and band transport's values along it aren't to be believed. No Boltzmann mobility is given. It would need the static permittivity and the elastic constants of this cell from DFT. Whether the crystal can be doped is a question for its defects.
